# Simulated properties of NaCr3Cl8O, polymorph S34

The nominal charges in NaCr3Cl8O are Na +1, Cr +3, Cl -1 and O -2. A structure search gave the polymorphs and their orderings their names. “The learned potential” is the interatomic potential of that search. Our DFT code, like VASP, is a plane-wave DFT code. r²SCAN+EpsX is a hybrid whose share of exact exchange is set by the crystal's calculated ε∞. These logs supplement a report on the compound, whose other calculations supply the inputs that aren't derived here.

S34, an ordered state, as relaxed in r²SCAN+rVV10 with no U, in fractional coordinates:
P1; a 6.064, b 6.112, c 15.136, α 81.0, β 89.0, γ 78.7
Na 0.128 0.340 0.677
Na 0.942 0.848 0.008
Cr 0.531 0.227 0.108
Cr 0.037 0.161 0.227
Cr 0.543 0.965 0.575
Cr 0.036 0.030 0.456
Cr 0.541 0.871 0.779
Cr 0.533 0.320 0.904
Cl 0.298 0.064 0.880
Cl 0.761 0.814 0.453
Cl 0.308 0.247 0.475
Cl 0.268 0.746 0.557
Cl 0.818 0.198 0.567
Cl 0.225 0.876 0.337
Cl 0.849 0.315 0.346
Cl 0.774 0.688 0.676
Cl 0.314 0.595 0.785
Cl 0.776 0.127 0.803
Cl 0.312 0.377 0.230
Cl 0.765 0.944 0.208
Cl 0.760 0.596 0.897
Cl 0.301 0.504 0.007
Cl 0.806 0.445 0.126
Cl 0.255 0.993 0.115
O 0.663 0.136 0.005
O 0.410 0.055 0.678
Na has 4 Cl/O at 2.19–2.87 Å; Cr has 6 Cl/O at 1.84–2.47 Å.
By those neighbours, no two Na share an anion; the Cr polyhedra share edges with one another and form a three-dimensional network. All the bonds between cations and anions together form a three-dimensional network.

A calculation below may use another cell or other axes, or relax the structure again.

## Magnetism of NaCr3Cl8O, polymorph S34

These runs look for the magnetic ground state. They fix a Hubbard U, try several fillings of the open shells, and go on to compare spin orders where there are any to compare.

Starting structure, polymorph S34, as r²SCAN+rVV10 relaxed it
atoms  volume (Å³ an atom)
26     20.901

Our DFT code, linear response in r²SCAN+U, polymorph S34, in a first state, with U in = Cr 4.0 eV, cell repeated 2×1×1
Crystal: 52 atoms, lattice volume = 1086.865 Å³
Cr (atom 20 and its equivalents): n₀ = 4.3383, χ₀ = -0.2722 eV⁻¹, χ = -0.1390 eV⁻¹, U = 3.517 eV
Cr (atom 21 and its equivalents): n₀ = 4.3785, χ₀ = -0.2891 eV⁻¹, χ = -0.1427 eV⁻¹, U = 3.546 eV
Cr (atom 22 and its equivalents): n₀ = 4.3379, χ₀ = -0.2722 eV⁻¹, χ = -0.1390 eV⁻¹, U = 3.518 eV
Cr (atom 23 and its equivalents): n₀ = 4.3784, χ₀ = -0.2890 eV⁻¹, χ = -0.1427 eV⁻¹, U = 3.546 eV
Cr (atom 24 and its equivalents): n₀ = 4.3349, χ₀ = -0.2734 eV⁻¹, χ = -0.1393 eV⁻¹, U = 3.520 eV
Cr (atom 25 and its equivalents): n₀ = 4.3345, χ₀ = -0.2734 eV⁻¹, χ = -0.1393 eV⁻¹, U = 3.520 eV

Our DFT code, linear response in r²SCAN+U, polymorph S34, in the lowest state of the search below, with U in = Cr 3.53 eV, cell repeated 2×1×1
Crystal: 52 atoms, lattice volume = 1086.865 Å³
Cr (atom 20 and its equivalents): n₀ = 4.3524, χ₀ = -0.2768 eV⁻¹, χ = -0.1404 eV⁻¹, U = 3.509 eV
Cr (atom 21 and its equivalents): n₀ = 4.3911, χ₀ = -0.2934 eV⁻¹, χ = -0.1441 eV⁻¹, U = 3.531 eV
Cr (atom 22 and its equivalents): n₀ = 4.3521, χ₀ = -0.2768 eV⁻¹, χ = -0.1404 eV⁻¹, U = 3.508 eV
Cr (atom 23 and its equivalents): n₀ = 4.3911, χ₀ = -0.2933 eV⁻¹, χ = -0.1441 eV⁻¹, U = 3.531 eV
Cr (atom 24 and its equivalents): n₀ = 4.3491, χ₀ = -0.2780 eV⁻¹, χ = -0.1406 eV⁻¹, U = 3.511 eV
Cr (atom 25 and its equivalents): n₀ = 4.3487, χ₀ = -0.2779 eV⁻¹, χ = -0.1406 eV⁻¹, U = 3.510 eV

U by element, polymorph S34. The U used comes from the state before the last search, as the mean over that element's sites, and the last column is how far it moves when recalculated in that search's lowest state
element  U used (eV)  from             change (eV)
Cr       3.53         linear response  -0.01

Occupation-matrix control in r²SCAN+U, polymorph S34, Cr with 3 electrons: 12 of 12 starts converged, and the lowest 10 end within 1 meV an ion of each other
above lowest (eV an ion)  gap (eV)  moments (μB)
0.0000                    1.75      Cr |m| 2.39 to 2.83

Our DFT code, U-ramping in r²SCAN+U, polymorph S34 (some columns)
ramp step   1: up U = 0.0000 eV  F+E_penalty+E_count = -41784.73510934 eV  (n_scf = 22, accepted)
ramp step   2: up U = 0.2500 eV  F+E_penalty+E_count = -41783.86949637 eV  (n_scf = 12, accepted)
ramp step   3: up U = 0.5000 eV  F+E_penalty+E_count = -41783.00948841 eV  (n_scf = 12, accepted)
ramp step   4: up U = 1.0000 eV  F+E_penalty+E_count = -41781.30599224 eV  (n_scf = 12, accepted)
ramp step   5: up U = 1.5000 eV  F+E_penalty+E_count = -41779.62412533 eV  (n_scf = 12, accepted)
ramp step   6: up U = 2.2500 eV  F+E_penalty+E_count = -41777.14108979 eV  (n_scf = 14, accepted)
ramp step   7: up U = 3.0000 eV  F+E_penalty+E_count = -41774.70501453 eV  (n_scf = 15, accepted)
ramp step   8: up U = 3.5300 eV  F+E_penalty+E_count = -41773.01153477 eV  (n_scf = 14, accepted)

The routes to the ground state at that U, polymorph S34. Each is named for its start, which the run is free to leave. The fillings tried have the nominal charge's count of electrons, or one within an electron of it. Where none of them beat the state that the search began with, an element's lowest filling is that state's
route                          E (eV)        gap (eV)  moments (μB)
lowest of all                  -41773.01153  1.751     Cr +2.39,+2.82,+2.39,+2.83,+2.39,+2.39
each element's lowest filling  -41773.01153  1.75      Cr +2.39,+2.83,+2.39,+2.83,+2.39,+2.39
Our code's search              -41773.01153  1.751     Cr +2.39,+2.82,+2.39,+2.83,+2.39,+2.39
U-ramping                      -41773.01153  1.751     Cr +2.39,+2.82,+2.39,+2.83,+2.39,+2.39

Unlike fillings after relaxation of the cell and atoms in r²SCAN+U+D4, polymorph S34. The spin orders are calculated on filling 1
state      atoms  volume (Å³ an atom)  space group  E (eV)        gap (eV)  moments (μB)
filling 1  26     21.507               P-1          -41775.42639  1.682     Cr +2.42,+2.86,+2.42,+2.86,+2.42,+2.42
filling 2  26     21.427               P-1          -41770.63748  2.269     Cr +0.81,+0.97,+0.81,+0.97,+2.44,+2.44

The same in HSE06+D4, polymorph S34
state      E (eV)        gap (eV)  moments (μB)
filling 1  -41689.35571  2.894     Cr +2.38,+2.78,+2.38,+2.78,+2.37,+2.37
filling 2  -41685.21092  3.087     Cr +0.80,+0.93,+0.80,+0.93,+2.38,+2.38

The primitive cell to which the supercells and wavevectors below refer, and its spins, polymorph S34
a =   6.1262   0.0354  -0.0030  (Å; length 6.126)
b =   1.2284   6.0524  -0.0039  (Å; length 6.176)
c =   0.2707   2.3325  15.0977  (Å; length 15.279)
element  fractional position   moment (μB)
Cr       0.5292 0.2286 0.1077  +2.42
Cr       0.0364 0.1621 0.2269  +2.86
Cr       0.5443 0.9632 0.5748  +2.42
Cr       0.0371 0.0303 0.4557  +2.86
Cr       0.5425 0.8698 0.7787  +2.42
Cr       0.5319 0.3212 0.9038  +2.42

Collinear spin orders in r²SCAN+U, polymorph S34: the lowest 14 of 51, each against parallel spins in its own supercell (rows of the matrix on the primitive cell)
supercell    spins         above parallel (meV a primitive cell)  gap (eV)
100/020/001  uudududdudud  11.149                                 1.76
100/011/002  uududddduduu  14.430                                 1.73
101/010/002  udddddduuuuu  27.471                                 1.72
100/011/002  uuududdddudu  27.633                                 1.77
101/010/002  uududddduduu  31.163                                 1.71
101/011/002  udududdududu  37.162                                 1.75
100/011/002  uuuuuddddddu  37.559                                 1.76
100/010/001  uudddu        38.789                                 1.76
101/011/002  uuuuuddddddu  40.727                                 1.75
100/010/001  uudduu        43.982                                 1.76
101/010/002  uudddddduuuu  44.517                                 1.72
100/010/001  uuuuud        47.550                                 1.69
100/010/001  uududu        49.495                                 1.70
101/010/002  uuuuuddddddu  50.670                                 1.75

The order that is called the lowest from here on, polymorph S34
uuuuuu in 100/010/001

Heisenberg fit, E = −Σ J s·s′ over pairs of unit spins within 7.0 Å, polymorph S34: 51 orders, rms energy 77.796 meV, rms miss of an order that is left out 2.597 meV
pair   distance (Å)  pairs a cell  J (meV)         error (meV)
Cr–Cr  3.08–3.08     2             12.178          0.146
Cr–Cr  3.47–3.47     1             7.555           0.279
Cr–Cr  3.55–3.56     4             6.011           0.098
Cr–Cr  3.60–3.60     1             5.911           0.273
Cr–Cr  3.64–3.64     1             3.974           0.269
Cr–Cr  5.72–5.72     2             0.339           0.163
Cr–Cr  5.79–5.79     2             0.212           0.144
Cr–Cr  5.81–5.81     2             0.711           0.163
Cr–Cr  5.92–5.92     2             0.314           0.142
Cr–Cr  6.04–6.04     2             0.264           0.148
Cr–Cr  6.13–6.13     6             0.169           0.044
Cr–Cr  6.15–6.15     2             0.110           0.147
Cr–Cr  6.18–6.18     6             0.097           0.044
Cr–Cr  6.44–6.45     2             0.138           0.142
Cr–Cr  6.47–6.47     1             0.063           0.226
Cr–Cr  6.62–6.63     1             0.009           0.218
Cr–Cr  6.67–6.68     2             0.009           0.138
Cr–Cr  6.79–6.79     2             -0.020          0.213
Cr–Cr  6.81–6.81     2             -0.020          0.205
Cr–Cr  6.83–6.83     1             -0.024          0.199
Cr–Cr  6.92–6.93     2             not determined
Cr–Cr  6.95–6.95     1             not determined
Cr–Cr  6.99–6.99     2             not determined

Our DFT code, HSE06, polymorph S34, the lowest order, run in supercell 100/020/001
Crystal: 52 atoms, lattice volume = 1118.390 Å³
Magnetization: 36.0000 μB (244.0000 up, 208.0000 down)
Absolute magnetization: 39.9077 μB (∫|ρ↑−ρ↓|, with the PAW one-centre terms)
E sigma→0 (E₀):  -83368.331693 eV

Our DFT code, HSE06, polymorph S34, a rival (uudududdudud in 100/020/001), run in supercell 100/020/001
Crystal: 52 atoms, lattice volume = 1118.390 Å³
Magnetization: 0.0000 μB (226.0000 up, 226.0000 down)
Absolute magnetization: 39.8678 μB (∫|ρ↑−ρ↓|, with the PAW one-centre terms)
E sigma→0 (E₀):  -83368.318754 eV

That rival above the lowest order, polymorph S34. It is the closest among the orders that fit one supercell with the lowest, kept their moments before the hybrid and differ from it in the fitted pairs' alignments. The hybrid's difference is rounded to a hundredth of a meV
functional  meV a primitive cell
r²SCAN+U    11.149
HSE06       6.470

Classical Monte Carlo on the fitted couplings, without anisotropy, polymorph S34. Those that aren't determined keep the damped fit's own values. The order parameter m is the root of the spins' share in their strongest wavevector, and the other columns are the largest cell's. χ is from the net moment's mean square with nothing subtracted, so in a cell with a net moment it grows with the cell
T (K)  m, 432 spins  m, 1536 spins  m, 3456 spins  C (k_B a spin)  χ (μB/T a spin)  net moment / saturation  wavevector
14.5   0.888         0.883          0.879          1.08            272              0.879                    0 0 0
19.2   0.848         0.837          0.835          1.08            185              0.834                    0 0 0
23.8   0.804         0.798          0.790          1.03            134              0.790                    0 0 0
31.6   0.722         0.711          0.699          1.21            78.9             0.698                    0 0 0
41.9   0.554         0.542          0.512          1.76            31.9             0.511                    0 0 0
51.8   0.317         0.205          0.151          1.20            1.43             0.112                    0 0 0
68.8   0.235         0.138          0.098          0.71            0.151            0.041                    0 0.083 0
85     0.221         0.127          0.089          0.44            0.0737           0.032                    0 0.083 0
113    0.216         0.121          0.084          0.29            0.0376           0.027                    0.167 0 0.25

Peaks in that Monte Carlo, polymorph S34
spins  peak of m's variance (K)  maximum of smoothed C (K)  its height (k_B a spin)
432    47.23                     45                         1.84
1536   47.8                      45                         1.78
3456   46.88                     45                         1.81
peak of m's variance for 8 sets of couplings drawn from the fit's errors, each cooled through half as many temperatures, 432 spins (K): 48.09, 44.27, 47.73, 47.38, 46.65, 47.39, 47.4, 46.96
their standard deviation (K): 1.18
m at the lowest temperature (2 K), from the smallest cell to the largest: 0.985, 0.985, 0.984
the largest cell's strongest wavevector at the 49 temperatures below the peak: 0 0 0 at 49
its highest m there: 0.984

The lowest order after its own relaxation in r²SCAN+U+D4, polymorph S34
state         atoms  volume (Å³ an atom)  space group  E (eV)        gap (eV)  moments (μB)
lowest order  26     21.507               P-1          -41775.42639  1.682     Cr +2.42,+2.86,+2.42,+2.86,+2.42,+2.42



Our DFT code, the lowest of the runs with spin–orbit coupling, polymorph S34. Fully relativistic potentials give this energy a zero of its own.
r²SCAN+U gives a shell that isn't half full too little orbital moment, in an f shell by several times, so its orbital and total moments here are unreliable
Magnetization: |M| = 17.9952 μB,  M = (-10.0789, +14.9032, +0.3725) μB
E sigma→0 (E₀):  -41761.273346 eV
--- Hubbard shell moments (per corrected site; Tr N in electrons; μ in μ_B) ---
  shell 0 (Cr): Tr N=4.3303  μ_S=(-1.6843, +2.4905, +0.0620)  μ_L=(+0.0139, -0.0203, -0.0007)  μ=(-1.6704, +2.4702, +0.0613)
  shell 1 (Cr): Tr N=4.3690  μ_S=(-1.7462, +2.5821, +0.0645)  μ_L=(+0.0103, -0.0150, -0.0004)  μ=(-1.7359, +2.5671, +0.0641)
  shell 2 (Cr): Tr N=4.3301  μ_S=(-1.6844, +2.4906, +0.0620)  μ_L=(+0.0139, -0.0203, -0.0007)  μ=(-1.6704, +2.4703, +0.0613)
  shell 3 (Cr): Tr N=4.3690  μ_S=(-1.7462, +2.5821, +0.0645)  μ_L=(+0.0103, -0.0150, -0.0004)  μ=(-1.7359, +2.5671, +0.0641)
  shell 4 (Cr): Tr N=4.3275  μ_S=(-1.6850, +2.4914, +0.0625)  μ_L=(+0.0140, -0.0196, -0.0002)  μ=(-1.6710, +2.4718, +0.0624)
  (the other shells' lines are left out)

Our DFT code, high-frequency dielectric tensor by linear response in HSE06, polymorph S34, and the hybrid's share of exact exchange
  3.439    0.077   -0.002
  0.077    3.094   -0.033
 -0.002   -0.033    3.768
3 / trace = 3 / 10.302 = 0.291
Our DFT code warned that the k-mesh looks too coarse for this response.

### Limits

An order is the lowest only among the collinear ones that were tried, and on the one state of the open shells that they started from. Any temperature is for classical spins with fitted couplings. For an open f shell that isn't half filled, those leave out the shell's large anisotropy, and the temperature is no prediction.

## Charges and bonding of NaCr3Cl8O in polymorph S34

It is one ordered structure, in space group P1.

Bader's analysis divides space at the surfaces across which the electron density has no gradient, so that each nucleus has a basin. The basins were found in the density of all electrons, rebuilt from the projector-augmented waves, with the weights of Yu and Trinkle in critic2. The smooth valence density was then added up in them, since a grid can't resolve the cusps at the nuclei.

The cell has 26 atoms, and these vectors in Å, which fix the axes x, y and z and all fractional coordinates: a₁ = (6.0641, 0.0075, 0.0012); a₂ = (1.1887, 5.9955, 0.0059); a₃ = (0.2677, 2.3338, 14.9531). The density is that of r²SCAN+rVV10 in VASP at 600 eV, on a 4×4×2 mesh of k-points, and is tabulated on a grid of 108×108×256 points. A Hubbard U − J of 2.2 eV on the d shell of Cr is added, as calculated in VASP for this composition, chosen within the range tried to match HSE06's moment, and the structure is kept as it was relaxed, without a U and with the relaxation's own spins. The spins are in the lowest collinear order that was found for a cell of 26 atoms, with all parallel.

```
       N       E                     dE             d eps       ncg     rms          rms(c)
DAV:   1     0.432774403987E+04    0.43277E+04   -0.10295E+05 13395   0.179E+03
DAV:   2     0.583990035357E+03   -0.37438E+04   -0.35689E+04 18810   0.951E+02
DAV:   3    -0.216191102368E+03   -0.80018E+03   -0.75887E+03 21930   0.479E+02
DAV:   4    -0.323256358701E+03   -0.10707E+03   -0.10239E+03 22530   0.197E+02
DAV:   5    -0.335137429022E+03   -0.11881E+02   -0.11170E+02 23460   0.741E+01
DAV:   6    -0.336850191025E+03   -0.17128E+01   -0.16196E+01 22335   0.234E+01    0.443E+01
DAV:   7    -0.244604809681E+03    0.92245E+02   -0.93143E+01 20880   0.977E+01    0.231E+01
DAV:   8    -0.244518304389E+03    0.86505E-01   -0.35605E+01 22800   0.519E+01    0.189E+01
DAV:   9    -0.245566223397E+03   -0.10479E+01   -0.32159E+00 22410   0.147E+01    0.151E+01
DAV:  10    -0.245853117209E+03   -0.28689E+00   -0.33117E+00 22215   0.192E+01    0.405E+00
DAV:  11    -0.246147031914E+03   -0.29391E+00   -0.55096E-01 22560   0.713E+00    0.262E+00
DAV:  12    -0.246175572508E+03   -0.28541E-01   -0.12296E-01 22800   0.688E+00    0.105E+00
DAV:  13    -0.246178671878E+03   -0.30994E-02   -0.25743E-02 22170   0.966E-01    0.606E-01
DAV:  14    -0.246176177102E+03    0.24948E-02   -0.12024E-02 22005   0.639E-01    0.268E-01
DAV:  15    -0.246176259425E+03   -0.82322E-04   -0.28222E-03 22815   0.420E-01    0.153E-01
DAV:  16    -0.246176277473E+03   -0.18049E-04   -0.44041E-04 22530   0.186E-01    0.929E-02
DAV:  17    -0.246176337977E+03   -0.60503E-04   -0.20267E-04 21975   0.131E-01    0.414E-02
DAV:  18    -0.246176350841E+03   -0.12865E-04   -0.18220E-05 12285   0.562E-02    0.236E-02
DAV:  19    -0.246176360158E+03   -0.93169E-05   -0.26037E-05 12240   0.485E-02    0.134E-02
DAV:  20    -0.246176362235E+03   -0.20764E-05   -0.17837E-05 11295   0.435E-02
   1 F= -.24617636E+03 E0= -.24617636E+03  d E =-.728827E-29  mag=    18.0000
```

This is critic2's table, with the atoms in order of atomic number. Volumes are in bohr³, each of 0.14818 Å³. The last column has the valence electrons in each basin, and the columns cp, ncp and mult, which label the sites, aren't used. Nor are Pop and Lap, the sums of the whole density and its Laplacian, which the cusps spoil.

```
* Integrated atomic properties
# Integrable properties 1 to 4
# Id   cp   ncp   Name  Z   mult     Volume            Pop             Lap          electrons
  1    1    1      O    8   --   1.05017723E+02  9.13416992E+00  2.96054526E-02  7.15254672E+00
  2    2    2      O    8   --   1.05054370E+02  9.13818954E+00 -7.43414009E-02  7.15248547E+00
  3    3    3      Na   11  --   6.45431442E+01  1.00947623E+01  1.22172133E-01  6.10787903E+00
  4    4    4      Na   11  --   6.45305213E+01  1.00901094E+01  1.21425911E-01  6.10799177E+00
  5    5    5      Cl   17  --   1.85954220E+02  1.79930527E+01  3.61113317E-02  7.63693952E+00
  6    6    6      Cl   17  --   1.91126345E+02  1.83480847E+01 -3.52968199E-01  7.60421793E+00
  7    7    7      Cl   17  --   1.88501426E+02  1.73352012E+01 -3.20249847E-01  7.59275928E+00
  8    8    8      Cl   17  --   1.83138670E+02  1.73437830E+01  5.72015504E-02  7.61013508E+00
  9    9    9      Cl   17  --   1.85601839E+02  1.73221706E+01 -2.45394541E-01  7.62280005E+00
  10   10   10     Cl   17  --   1.90707647E+02  1.73997636E+01 -2.12202666E-02  7.55230956E+00
  11   11   11     Cl   17  --   1.90673466E+02  1.73668535E+01  4.92721717E-02  7.55234265E+00
  12   12   12     Cl   17  --   1.75304899E+02  1.75301428E+01 -1.51574287E-01  7.62483468E+00
  13   13   13     Cl   17  --   1.84466739E+02  1.80022171E+01 -4.78345687E-01  7.65940667E+00
  14   14   14     Cl   17  --   1.85779257E+02  1.73646669E+01  3.82778040E-02  7.63748097E+00
  15   15   15     Cl   17  --   1.91092586E+02  1.74723702E+01  7.85824626E-02  7.60415648E+00
  16   16   16     Cl   17  --   1.88348345E+02  1.77620760E+01 -4.18709837E-01  7.59370672E+00
  17   17   17     Cl   17  --   1.84486595E+02  1.76221879E+01  7.17831681E-02  7.65968562E+00
  18   18   18     Cl   17  --   1.75391371E+02  1.73078214E+01 -4.78091008E-02  7.62479188E+00
  19   19   19     Cl   17  --   1.82741451E+02  1.78187588E+01 -1.70525213E-01  7.61170133E+00
  20   20   20     Cl   17  --   1.85647047E+02  1.72866115E+01  2.00210618E-01  7.62286523E+00
  21   21   21     Cr   24  --   5.93730900E+01  2.14312078E+01  2.90400843E-01  1.22644972E+01
  22   22   22     Cr   24  --   6.04813253E+01  2.21309339E+01  2.18612899E-01  1.23065514E+01
  23   23   23     Cr   24  --   5.93786696E+01  2.20973052E+01  3.90173953E-01  1.22642546E+01
  24   24   24     Cr   24  --   6.04834104E+01  2.24081551E+01  3.87637132E-01  1.23065201E+01
  25   25   25     Cr   24  --   5.97191013E+01  2.15993927E+01  1.84491016E-01  1.22637370E+01
  26   26   26     Cr   24  --   5.97212715E+01  2.13496441E+01  5.17993286E-03  1.22634027E+01
------------------------------------------------------------------------------------------------
  Sum                            3.66726453E+03  4.50749632E+02 -6.10476600E-12  2.22000000E+02
```

critic2 took 7.7 s, reading the grids included, with 16 threads (AMD EPYC).

The basins hold 222.000 of the cell's 222 valence electrons, and fill 543.43 of its 543.43 Å³. An atom's charge is the valence count that the calculation gives it, less the electrons N in its basin. Its radius is that of a sphere of the basin's volume.

The moments are sums of VASP's spin density in soft-edged spheres round the atoms, as large as can be without overlapping (radii Cr 0.84 Å). They miss the spin between the spheres, so they can lie below VASP's projected moments.

| Site | Atoms | Fractional position | Valence | N | Charge (e) | Volume (Å³) | Radius (Å) | Moment in a sphere (μB) |
| --- | --- | --- | --- | --- | --- | --- | --- | --- |
| Na1 | 1 | 0.128 0.340 0.677 | 7 | 6.108 | +0.892 | 9.56 | 1.32 | 0.00 |
| Na2 | 1 | 0.942 0.848 0.008 | 7 | 6.108 | +0.892 | 9.56 | 1.32 | 0.00 |
| Cr1 | 1 | 0.531 0.227 0.108 | 14 | 12.264 | +1.736 | 8.80 | 1.28 | +2.35 |
| Cr2 | 1 | 0.037 0.161 0.227 | 14 | 12.307 | +1.693 | 8.96 | 1.29 | +2.38 |
| Cr3 | 1 | 0.543 0.965 0.575 | 14 | 12.264 | +1.736 | 8.80 | 1.28 | +2.35 |
| Cr4 | 1 | 0.036 0.030 0.456 | 14 | 12.306 | +1.694 | 8.96 | 1.29 | +2.38 |
| Cr5 | 1 | 0.541 0.871 0.779 | 14 | 12.264 | +1.736 | 8.85 | 1.28 | +2.35 |
| Cr6 | 1 | 0.533 0.320 0.904 | 14 | 12.263 | +1.737 | 8.85 | 1.28 | +2.35 |
| Cl1 | 1 | 0.298 0.064 0.880 | 7 | 7.637 | -0.637 | 27.56 | 1.87 | -0.02 |
| Cl2 | 1 | 0.761 0.814 0.453 | 7 | 7.604 | -0.604 | 28.32 | 1.89 | -0.01 |
| Cl3 | 1 | 0.308 0.247 0.475 | 7 | 7.593 | -0.593 | 27.93 | 1.88 | -0.02 |
| Cl4 | 1 | 0.268 0.746 0.557 | 7 | 7.610 | -0.610 | 27.14 | 1.86 | -0.02 |
| Cl5 | 1 | 0.818 0.198 0.567 | 7 | 7.623 | -0.623 | 27.50 | 1.87 | -0.02 |
| Cl6 | 1 | 0.225 0.876 0.337 | 7 | 7.552 | -0.552 | 28.26 | 1.89 | -0.02 |
| Cl7 | 1 | 0.849 0.315 0.346 | 7 | 7.552 | -0.552 | 28.25 | 1.89 | -0.02 |
| Cl8 | 1 | 0.774 0.688 0.676 | 7 | 7.625 | -0.625 | 25.98 | 1.84 | -0.01 |
| Cl9 | 1 | 0.314 0.595 0.785 | 7 | 7.659 | -0.659 | 27.34 | 1.87 | -0.01 |
| Cl10 | 1 | 0.776 0.127 0.803 | 7 | 7.638 | -0.638 | 27.53 | 1.87 | -0.02 |
| Cl11 | 1 | 0.312 0.377 0.230 | 7 | 7.604 | -0.604 | 28.32 | 1.89 | -0.01 |
| Cl12 | 1 | 0.765 0.944 0.208 | 7 | 7.594 | -0.594 | 27.91 | 1.88 | -0.02 |
| Cl13 | 1 | 0.760 0.596 0.897 | 7 | 7.660 | -0.660 | 27.34 | 1.87 | -0.01 |
| Cl14 | 1 | 0.301 0.504 0.007 | 7 | 7.625 | -0.625 | 25.99 | 1.84 | -0.01 |
| Cl15 | 1 | 0.806 0.445 0.126 | 7 | 7.612 | -0.612 | 27.08 | 1.86 | -0.02 |
| Cl16 | 1 | 0.255 0.993 0.115 | 7 | 7.623 | -0.623 | 27.51 | 1.87 | -0.02 |
| O1 | 1 | 0.663 0.136 0.005 | 6 | 7.152 | -1.152 | 15.56 | 1.55 | +0.08 |
| O2 | 1 | 0.410 0.055 0.678 | 6 | 7.152 | -1.152 | 15.57 | 1.55 | +0.08 |

For an error bar the charges were found again in r²SCAN+U with lighter settings: 500 eV, a 2×2×1 mesh, a grid of 90×90×216 points and no rVV10.

```
* Integrated atomic properties
# Integrable properties 1 to 4
# Id   cp   ncp   Name  Z   mult     Volume            Pop             Lap          electrons
  1    1    1      O    8   --   1.04938462E+02  9.15590545E+00  1.29332471E-01  7.14730180E+00
  2    2    2      O    8   --   1.04965370E+02  9.16537276E+00 -2.96915072E-01  7.14715402E+00
  3    3    3      Na   11  --   6.47142561E+01  9.98469519E+00  3.65220456E-02  6.10749298E+00
  4    4    4      Na   11  --   6.46994309E+01  1.01263922E+01  9.10714562E-02  6.10756922E+00
  5    5    5      Cl   17  --   1.85881671E+02  1.84297037E+01  7.69833007E-01  7.63697542E+00
  6    6    6      Cl   17  --   1.91151784E+02  1.73983754E+01 -3.29669403E-01  7.60505131E+00
  7    7    7      Cl   17  --   1.88477122E+02  1.74656460E+01  2.47762061E-01  7.59289305E+00
  8    8    8      Cl   17  --   1.83104472E+02  1.77957398E+01  6.54684432E-01  7.61063985E+00
  9    9    9      Cl   17  --   1.85636817E+02  1.71594851E+01 -9.77273099E-01  7.62349470E+00
  10   10   10     Cl   17  --   1.90808054E+02  1.75150672E+01  1.86025075E-01  7.55238959E+00
  11   11   11     Cl   17  --   1.90766786E+02  1.71391347E+01  2.27887002E-01  7.55241734E+00
  12   12   12     Cl   17  --   1.75307630E+02  1.77564296E+01  4.38745518E-02  7.62477715E+00
  13   13   13     Cl   17  --   1.84468980E+02  1.71936701E+01 -3.45067477E-01  7.66014154E+00
  14   14   14     Cl   17  --   1.85719063E+02  1.71341903E+01  1.60458339E-01  7.63756889E+00
  15   15   15     Cl   17  --   1.91097758E+02  1.76224989E+01 -4.71107767E-01  7.60496891E+00
  16   16   16     Cl   17  --   1.88303260E+02  1.89245511E+01 -1.71421319E-01  7.59381814E+00
  17   17   17     Cl   17  --   1.84481633E+02  1.72894764E+01 -1.19627649E+00  7.66038542E+00
  18   18   18     Cl   17  --   1.75398131E+02  1.72027216E+01 -3.01492014E-02  7.62478144E+00
  19   19   19     Cl   17  --   1.82708006E+02  1.73215829E+01 -3.18030851E-01  7.61225327E+00
  20   20   20     Cl   17  --   1.85700597E+02  1.78811962E+01 -1.93509483E-02  7.62365900E+00
  21   21   21     Cr   24  --   5.93408402E+01  2.13449694E+01  5.84844565E-02  1.22657193E+01
  22   22   22     Cr   24  --   6.04256438E+01  2.15154364E+01  2.34857118E-01  1.23065510E+01
  23   23   23     Cr   24  --   5.93466803E+01  2.35056751E+01  5.83933035E-01  1.22654802E+01
  24   24   24     Cr   24  --   6.04289997E+01  2.14145953E+01  2.33657474E-01  1.23065723E+01
  25   25   25     Cr   24  --   5.96986860E+01  2.15424087E+01  2.12649191E-01  1.22651631E+01
  26   26   26     Cr   24  --   5.96943952E+01  2.33109743E+01  2.84229916E-01  1.22647806E+01
------------------------------------------------------------------------------------------------
  Sum                            3.66726453E+03  4.52295894E+02 -8.39434078E-12  2.21999999E+02
```

critic2 took 4.2 s, reading the grids included, with 16 threads (Intel(R) Xeon(R) Processor).

Then they were found with those settings in the hybrid HSE06, with no U.

```
       N       E                     dE             d eps       ncg     rms          rms(c)
DAV:   1    -0.183265104227E+03   -0.18327E+03   -0.36220E+00  3270   0.182E+01    0.284E+00
DAV:   2    -0.183298544045E+03   -0.33440E-01   -0.22252E-01  3960   0.352E+00    0.284E+00
DAV:   3    -0.183297641582E+03    0.90246E-03   -0.26028E-02  4080   0.164E+00    0.229E+00
DAV:   4    -0.183296095282E+03    0.15463E-02   -0.33606E-03  2835   0.600E-01    0.173E+00
DAV:   5    -0.183295055011E+03    0.10403E-02   -0.24534E-03  2175   0.340E-01    0.130E+00
DAV:   6    -0.183294538366E+03    0.51664E-03   -0.74968E-04  1560   0.378E-01    0.971E-01
DAV:   7    -0.183294314710E+03    0.22366E-03   -0.89780E-04  1560   0.323E-01    0.726E-01
DAV:   8    -0.183294237535E+03    0.77175E-04   -0.64125E-04  1440   0.371E-01    0.543E-01
DAV:   9    -0.183294227842E+03    0.96930E-05   -0.61894E-04  1440   0.328E-01    0.407E-01
DAV:  10    -0.183294255996E+03   -0.28154E-04   -0.58081E-04  1440   0.346E-01    0.304E-01
DAV:  11    -0.183294296425E+03   -0.40429E-04   -0.50256E-04  1395   0.307E-01    0.227E-01
DAV:  12    -0.183294340461E+03   -0.44036E-04   -0.43984E-04  1395   0.300E-01    0.170E-01
DAV:  13    -0.183294380387E+03   -0.39926E-04   -0.36005E-04  1395   0.264E-01    0.127E-01
DAV:  14    -0.183294415218E+03   -0.34831E-04   -0.30083E-04  1350   0.249E-01
   1 F= -.18329442E+03 E0= -.18329442E+03  d E =-.573394E-16  mag=    18.0000
```

```
* Integrated atomic properties
# Integrable properties 1 to 4
# Id   cp   ncp   Name  Z   mult     Volume            Pop             Lap          electrons
  1    1    1      O    8   --   1.04535206E+02  9.15057133E+00  1.15479608E-01  7.14287007E+00
  2    2    2      O    8   --   1.04562937E+02  9.15997373E+00 -2.62815997E-01  7.14272390E+00
  3    3    3      Na   11  --   6.51033783E+01  9.98643453E+00  2.63112696E-02  6.10910169E+00
  4    4    4      Na   11  --   6.50901227E+01  1.01281995E+01  1.01989729E-01  6.10918458E+00
  5    5    5      Cl   17  --   1.85596319E+02  1.84216032E+01  8.10224376E-01  7.62999865E+00
  6    6    6      Cl   17  --   1.90887181E+02  1.73911566E+01 -2.94227331E-01  7.59731677E+00
  7    7    7      Cl   17  --   1.88175449E+02  1.74574282E+01  2.68608844E-01  7.58418345E+00
  8    8    8      Cl   17  --   1.82741736E+02  1.77872614E+01  7.73854260E-01  7.60185426E+00
  9    9    9      Cl   17  --   1.85329989E+02  1.71510704E+01 -8.68327956E-01  7.61484603E+00
  10   10   10     Cl   17  --   1.90484830E+02  1.75059027E+01  1.81039227E-01  7.54235325E+00
  11   11   11     Cl   17  --   1.90445132E+02  1.71299706E+01  2.19085029E-01  7.54240252E+00
  12   12   12     Cl   17  --   1.74938069E+02  1.77470108E+01  5.14313847E-02  7.61583579E+00
  13   13   13     Cl   17  --   1.84232466E+02  1.71863797E+01 -3.37453093E-01  7.65404203E+00
  14   14   14     Cl   17  --   1.85427873E+02  1.71260237E+01  1.86862297E-01  7.63055963E+00
  15   15   15     Cl   17  --   1.90829455E+02  1.76152935E+01 -4.66653856E-01  7.59714779E+00
  16   16   16     Cl   17  --   1.87995844E+02  1.89163542E+01 -2.09410482E-01  7.58503144E+00
  17   17   17     Cl   17  --   1.84244271E+02  1.72822341E+01 -1.15205673E+00  7.65429254E+00
  18   18   18     Cl   17  --   1.75024843E+02  1.71933294E+01 -3.56609254E-02  7.61576158E+00
  19   19   19     Cl   17  --   1.82340587E+02  1.73131518E+01 -2.96077715E-01  7.60338253E+00
  20   20   20     Cl   17  --   1.85390293E+02  1.78727866E+01  2.76521829E-02  7.61488685E+00
  21   21   21     Cr   24  --   6.01343139E+01  2.13669205E+01  1.22647804E-02  1.22873086E+01
  22   22   22     Cr   24  --   6.13240280E+01  2.15420964E+01  2.87938482E-01  1.23328325E+01
  23   23   23     Cr   24  --   6.01396309E+01  2.35276676E+01  3.29388668E-01  1.22870493E+01
  24   24   24     Cr   24  --   6.13259255E+01  2.14411412E+01  2.05968815E-01  1.23327897E+01
  25   25   25     Cr   24  --   6.04846146E+01  2.15637112E+01  1.50678977E-01  1.22863351E+01
  26   26   26     Cr   24  --   6.04800340E+01  2.33323321E+01  1.73906152E-01  1.22859089E+01
------------------------------------------------------------------------------------------------
  Sum                            3.66726453E+03  4.52296005E+02  3.62648800E-12  2.21999999E+02
```

The error bar is the root of the sum of the squares of the two changes in each element's mean. It covers the settings and the choice between these two functionals, and not the choice of how to divide space.

| Element | First run (e) | Lighter settings (e) | HSE06 (e) | ± |
| --- | --- | --- | --- | --- |
| Na | +0.892 | +0.892 | +0.891 | 0.002 |
| Cr | +1.722 | +1.721 | +1.698 | 0.023 |
| Cl | -0.613 | -0.614 | -0.605 | 0.008 |
| O | -1.152 | -1.147 | -1.143 | 0.007 |

Hirshfeld's rule divides space otherwise. It shares the density at each point among the atoms in proportion to their free, neutral densities, and usually gives smaller charges. Here it was applied to the smooth valence density of the first run.

```
* Integrated atomic properties
# Integrable properties 1 to 4
# Id   cp   ncp   Name  Z   mult     Volume            Pop             Lap          electrons
  1    1    1      O    8   --   6.68168846E+01  8.44939407E+00 -1.69027271E+00  6.47057274E+00
  2    2    2      O    8   --   6.68275971E+01  8.45341845E+00 -1.68774386E+00  6.47051986E+00
  3    3    3      Na   11  --   1.50944374E+02  1.08062963E+01  1.78950916E+00  6.81650096E+00
  4    4    4      Na   11  --   1.50950372E+02  1.08015949E+01  1.78778541E+00  6.81657606E+00
  5    5    5      Cl   17  --   1.48041538E+02  1.74699240E+01 -9.50637611E-01  7.12059639E+00
  6    6    6      Cl   17  --   1.64556355E+02  1.79116637E+01 -7.14662299E-01  7.17383958E+00
  7    7    7      Cl   17  --   1.60134240E+02  1.68708123E+01 -7.66461407E-01  7.13495424E+00
  8    8    8      Cl   17  --   1.50415109E+02  1.68564694E+01 -8.52262001E-01  7.12946603E+00
  9    9    9      Cl   17  --   1.50984221E+02  1.68200356E+01 -8.74168503E-01  7.12728827E+00
  10   10   10     Cl   17  --   1.67783337E+02  1.69799684E+01 -6.49099296E-01  7.13904771E+00
  11   11   11     Cl   17  --   1.67759184E+02  1.69471045E+01 -6.48632591E-01  7.13912695E+00
  12   12   12     Cl   17  --   1.44637487E+02  1.70298694E+01 -8.32231671E-01  7.13173506E+00
  13   13   13     Cl   17  --   1.48445676E+02  1.74907054E+01 -9.29400909E-01  7.15422565E+00
  14   14   14     Cl   17  --   1.47859411E+02  1.68409519E+01 -9.48474856E-01  7.12055723E+00
  15   15   15     Cl   17  --   1.64485805E+02  1.70355979E+01 -7.13016890E-01  7.17342703E+00
  16   16   16     Cl   17  --   1.59949984E+02  1.72963045E+01 -7.74879457E-01  7.13451751E+00
  17   17   17     Cl   17  --   1.48426406E+02  1.71104233E+01 -9.27596389E-01  7.15424655E+00
  18   18   18     Cl   17  --   1.44686111E+02  1.68074801E+01 -8.32033271E-01  7.13161837E+00
  19   19   19     Cl   17  --   1.50027488E+02  1.73297356E+01 -8.59747340E-01  7.12932744E+00
  20   20   20     Cl   17  --   1.50960323E+02  1.67842821E+01 -8.75273041E-01  7.12715642E+00
  21   21   21     Cr   24  --   1.27238467E+02  2.27145982E+01  2.27201442E+00  1.35311837E+01
  22   22   22     Cr   24  --   1.28417510E+02  2.33922168E+01  1.95113327E+00  1.35485794E+01
  23   23   23     Cr   24  --   1.27348937E+02  2.33809427E+01  2.26609711E+00  1.35311881E+01
  24   24   24     Cr   24  --   1.28455206E+02  2.36696310E+01  1.94804477E+00  1.35487393E+01
  25   25   25     Cr   24  --   1.25527170E+02  2.28749238E+01  2.25469966E+00  1.35226106E+01
  26   26   26     Cr   24  --   1.25585338E+02  2.26252874E+01  2.25731031E+00  1.35223986E+01
------------------------------------------------------------------------------------------------
  Sum                            3.66726453E+03  4.50749632E+02  6.21063201E-11  2.22000000E+02
```

critic2 took 16.0 s, reading the grids included, with 16 threads (AMD EPYC).

| Element | Valence | Mean N | Hirshfeld charge (e) | Bader charge (e) |
| --- | --- | --- | --- | --- |
| Na | 7 | 6.817 | +0.183 | +0.892 |
| Cr | 14 | 13.534 | +0.466 | +1.722 |
| Cl | 7 | 7.139 | -0.139 | -0.613 |
| O | 6 | 6.471 | -0.471 | -1.152 |

The nominal charges are oxidation states that were assumed with the composition, and not calculated, so they need not be this structure's. Against them the mean Bader charges are Na +0.89 for +1 (89%), Cr +1.72 for +3 (57%), Cl -0.61 for -1 (61%) and O -1.15 for -2 (58%).

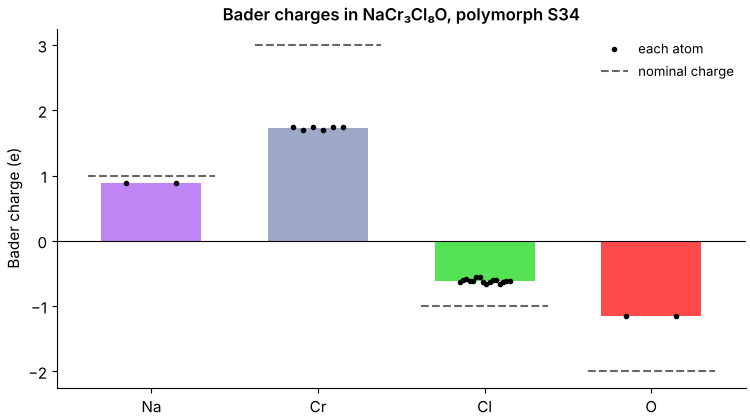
The Bader charge of each atom (dots) and each element's mean (bars), with the assumed nominal charges (dashed).

Neighbours are pairs with no third atom in the sphere that they span, and within 1.2 times either atom's nearest distance, with each distance scaled by the two covalent radii. A contact with under a fifth of the density of the densest one between the same elements is left out, as is one whose line dips twice. Along each pair's straight line the density of all electrons was interpolated, and its least value found. That lies close to the bond critical point of an unbent bond. It is low where closed shells touch, and higher where electrons are shared. Its place divides the distance into two radii.

| Pair | Distance (Å) | In the cell | Least density (e/Å³) | First radius (Å) | Second radius (Å) |
| --- | --- | --- | --- | --- | --- |
| Cr5–O2 | 1.843 | 1 | 0.912 | 0.92 | 0.92 |
| Cr6–O1 | 1.843 | 1 | 0.911 | 0.92 | 0.92 |
| Cr1–O1 | 1.848 | 1 | 0.899 | 0.91 | 0.94 |
| Cr3–O2 | 1.849 | 1 | 0.898 | 0.91 | 0.94 |
| Cr2–Cl11 | 2.323 | 1 | 0.466 | 1.02 | 1.30 |
| Cr4–Cl2 | 2.324 | 1 | 0.465 | 1.02 | 1.30 |
| Cr2–Cl7 | 2.339 | 1 | 0.445 | 1.03 | 1.31 |
| Cr2–Cl6 | 2.340 | 1 | 0.444 | 1.03 | 1.31 |
| Cr4–Cl6 | 2.340 | 1 | 0.443 | 1.03 | 1.31 |
| Cr4–Cl7 | 2.341 | 1 | 0.443 | 1.03 | 1.31 |
| Cr5–Cl8 | 2.346 | 1 | 0.415 | 1.03 | 1.31 |
| Cr6–Cl14 | 2.347 | 1 | 0.414 | 1.03 | 1.31 |
| Cr1–Cl14 | 2.348 | 1 | 0.413 | 1.03 | 1.31 |
| Cr3–Cl8 | 2.348 | 1 | 0.412 | 1.03 | 1.31 |
| Cr2–Cl12 | 2.359 | 1 | 0.424 | 1.04 | 1.32 |
| Cr4–Cl3 | 2.359 | 1 | 0.425 | 1.04 | 1.32 |
| Cr3–Cl3 | 2.362 | 1 | 0.411 | 1.04 | 1.32 |
| Cr1–Cl12 | 2.363 | 1 | 0.410 | 1.04 | 1.32 |
| Cr5–Cl9 | 2.365 | 1 | 0.404 | 1.04 | 1.32 |
| Cr2–Cl16 | 2.366 | 1 | 0.414 | 1.04 | 1.32 |
| Cr4–Cl5 | 2.366 | 1 | 0.414 | 1.04 | 1.32 |
| Cr6–Cl13 | 2.366 | 1 | 0.404 | 1.04 | 1.32 |
| Cr4–Cl4 | 2.369 | 1 | 0.409 | 1.04 | 1.33 |
| Cr2–Cl15 | 2.370 | 1 | 0.408 | 1.04 | 1.33 |
| Cr1–Cl15 | 2.372 | 1 | 0.397 | 1.04 | 1.33 |
| Cr3–Cl4 | 2.372 | 1 | 0.397 | 1.04 | 1.33 |
| Cr6–Cl1 | 2.382 | 1 | 0.390 | 1.05 | 1.33 |
| Cr5–Cl10 | 2.383 | 1 | 0.389 | 1.05 | 1.33 |
| Cr5–Cl1 | 2.387 | 1 | 0.383 | 1.05 | 1.34 |
| Cr6–Cl10 | 2.387 | 1 | 0.382 | 1.05 | 1.34 |
| Cr1–Cl16 | 2.392 | 1 | 0.375 | 1.05 | 1.34 |
| Cr3–Cl5 | 2.393 | 1 | 0.375 | 1.05 | 1.34 |
| Cr1–Cl11 | 2.440 | 1 | 0.347 | 1.07 | 1.37 |
| Cr3–Cl2 | 2.440 | 1 | 0.347 | 1.07 | 1.37 |
| Cr6–Cl9 | 2.466 | 1 | 0.325 | 1.09 | 1.38 |
| Cr5–Cl13 | 2.467 | 1 | 0.324 | 1.09 | 1.38 |
| Na2–O1 | 2.187 | 1 | 0.201 | 0.98 | 1.20 |
| Na1–O2 | 2.188 | 1 | 0.201 | 0.98 | 1.20 |
| Na1–Cl8 | 2.711 | 1 | 0.092 | 1.11 | 1.60 |
| Na2–Cl14 | 2.713 | 1 | 0.092 | 1.11 | 1.60 |
| Na2–Cl13 | 2.818 | 1 | 0.073 | 1.16 | 1.66 |
| Na1–Cl9 | 2.822 | 1 | 0.073 | 1.16 | 1.66 |
| Na1–Cl5 | 2.867 | 1 | 0.065 | 1.18 | 1.69 |
| Na2–Cl16 | 2.871 | 1 | 0.064 | 1.18 | 1.69 |
| Na2–Cl15 | 3.055 | 1 | 0.042 | 1.25 | 1.80 |
| Na1–Cl4 | 3.093 | 1 | 0.038 | 1.27 | 1.82 |
| Na1–Cl10 | 3.176 | 1 | 0.032 | 1.27 | 1.91 |

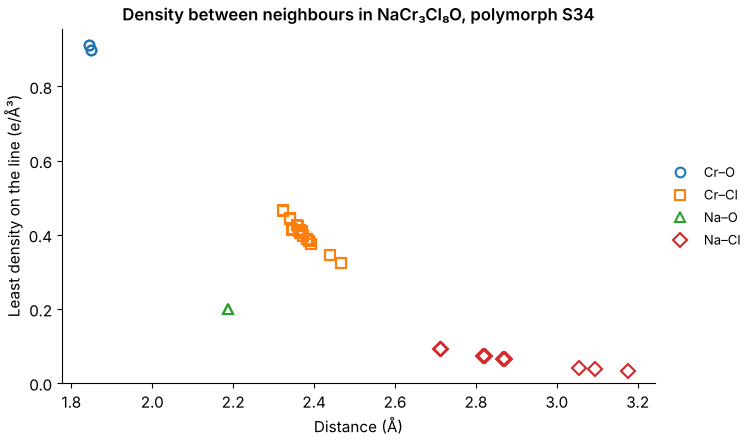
The least electron density on the straight line between each pair of neighbours, against their distance.

This is the density in e/Å³ along the densest contact of each pair of elements, against the share of the way from the first atom to the second.

| Share | Cr–O, 1.84 Å | Cr–Cl, 2.32 Å | Na–O, 2.19 Å | Na–Cl, 2.71 Å |
| --- | --- | --- | --- | --- |
| 0.15 | 17.7 | 13.5 | 13.1 | 7.31 |
| 0.20 | 12.3 | 7.73 | 5.75 | 2.53 |
| 0.25 | 7.76 | 3.58 | 2.42 | 0.881 |
| 0.30 | 4.32 | 1.6 | 1.03 | 0.326 |
| 0.35 | 2.35 | 0.793 | 0.47 | 0.143 |
| 0.40 | 1.4 | 0.515 | 0.257 | 0.094 |
| 0.45 | 1 | 0.467 | 0.201 | 0.104 |
| 0.50 | 0.912 | 0.531 | 0.233 | 0.153 |
| 0.55 | 1.02 | 0.673 | 0.337 | 0.245 |
| 0.60 | 1.31 | 0.893 | 0.531 | 0.404 |
| 0.65 | 1.8 | 1.2 | 0.877 | 0.665 |
| 0.70 | 2.54 | 1.58 | 1.47 | 1.06 |
| 0.75 | 3.63 | 1.96 | 2.46 | 1.56 |
| 0.80 | 5.05 | 2.6 | 4 | 2.07 |
| 0.85 | 6.88 | 7.47 | 6.07 | 3.78 |

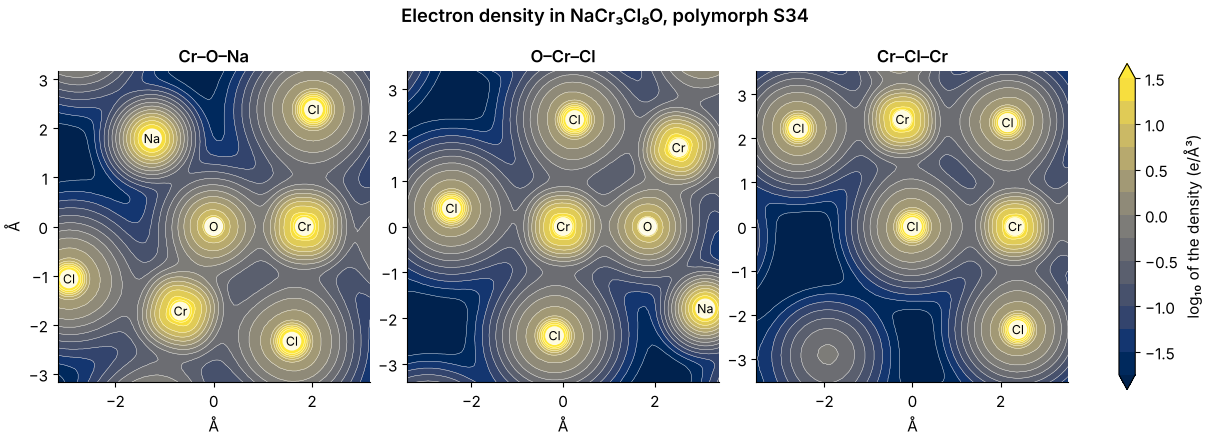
The density of all electrons in planes through Cr–O–Na, O–Cr–Cl and Cr–Cl–Cr, with contours a quarter of a decade apart. Atoms within 0.35 Å of a plane are labelled.

The electron localisation function, ELF, is near 1 where electrons pair, 0.5 in a uniform gas, and near 0 between closed shells. It was found from the smooth valence orbitals, as the mean of the two spins', on a grid of 36×40×96 points, so it is only qualitative near a nucleus, and means nothing inside the cores. These are its values along the same lines.

| Share | Cr–O | Cr–Cl | Na–O | Na–Cl |
| --- | --- | --- | --- | --- |
| 0.25 | 0.65 | 0.59 | 0.29 | 0.35 |
| 0.30 | 0.57 | 0.38 | 0.30 | 0.19 |
| 0.35 | 0.41 | 0.17 | 0.16 | 0.04 |
| 0.40 | 0.24 | 0.11 | 0.04 | 0.02 |
| 0.45 | 0.17 | 0.25 | 0.03 | 0.08 |
| 0.50 | 0.26 | 0.54 | 0.14 | 0.41 |
| 0.55 | 0.50 | 0.77 | 0.47 | 0.73 |
| 0.60 | 0.73 | 0.86 | 0.74 | 0.84 |
| 0.65 | 0.82 | 0.87 | 0.83 | 0.88 |
| 0.70 | 0.83 | 0.86 | 0.86 | 0.90 |
| 0.75 | 0.79 | 0.81 | 0.86 | 0.89 |

| Pair | Mean ELF where the density is least |
| --- | --- |
| Cr–O | 0.25 |
| Cr–Cl | 0.17 |
| Na–O | 0.03 |
| Na–Cl | 0.02 |

Its maxima above 0.6 that lie over 0.45 Å from every nucleus mark bonding pairs, lone pairs, or the closed outer shell of an anion or a cation. One this close to a heavy atom can lie inside its core. In a void with almost no density the function is unreliable. Those over 0.5 Å beyond the nearest atom's covalent radius aren't listed. This is the highest beside each site.

| Nearest site | ELF | Fractional position | Distance (Å) | Next nearest | Its distance (Å) |
| --- | --- | --- | --- | --- | --- |
| Cl7 | 0.92 | 0.722 0.325 0.344 | 0.76 | Cr2 | 2.73 |
| Cl6 | 0.91 | 0.361 0.875 0.333 | 0.82 | Cr2 | 2.72 |
| Cl12 | 0.91 | 0.694 0.900 0.250 | 0.81 | Cr1 | 2.75 |
| Cl3 | 0.91 | 0.361 0.275 0.427 | 0.80 | Cr4 | 2.69 |
| Cl2 | 0.91 | 0.694 0.850 0.406 | 0.80 | Cr4 | 2.70 |
| Cl16 | 0.91 | 0.306 0.875 0.135 | 0.74 | Cr2 | 2.68 |
| Cl11 | 0.91 | 0.389 0.350 0.271 | 0.76 | Cr2 | 2.75 |
| Cl5 | 0.91 | 0.750 0.325 0.552 | 0.80 | Cr3 | 2.72 |
| Cl4 | 0.91 | 0.333 0.650 0.531 | 0.79 | Cr3 | 2.67 |
| Cl15 | 0.91 | 0.750 0.525 0.156 | 0.75 | Cr2 | 2.64 |
| Cl10 | 0.91 | 0.806 0.200 0.760 | 0.77 | Na1 | 2.53 |
| Cl1 | 0.91 | 0.194 0.125 0.854 | 0.75 | Cl10 | 2.67 |
| Cl9 | 0.91 | 0.194 0.650 0.802 | 0.79 | Cr5 | 2.70 |
| Cl13 | 0.91 | 0.889 0.550 0.885 | 0.80 | Cr6 | 2.78 |
| Cl8 | 0.91 | 0.889 0.725 0.677 | 0.78 | Na1 | 2.51 |
| Cl14 | 0.91 | 0.333 0.625 0.010 | 0.81 | Na2 | 2.49 |
| O2 | 0.87 | 0.306 0.075 0.677 | 0.62 | Na1 | 1.76 |
| O1 | 0.87 | 0.750 0.075 0.000 | 0.59 | Na2 | 1.62 |
| Cr1 | 0.78 | 0.556 0.275 0.083 | 0.48 | O1 | 1.62 |
| Cr6 | 0.78 | 0.611 0.300 0.906 | 0.47 | O1 | 1.67 |
| Cr5 | 0.78 | 0.528 0.950 0.781 | 0.48 | O2 | 1.71 |
| Cr3 | 0.78 | 0.528 0.050 0.573 | 0.51 | O2 | 1.73 |
| Cr4 | 0.78 | 0.000 0.025 0.427 | 0.50 | Cl7 | 2.05 |
| Cr2 | 0.78 | 0.000 0.150 0.198 | 0.52 | Cl12 | 2.07 |

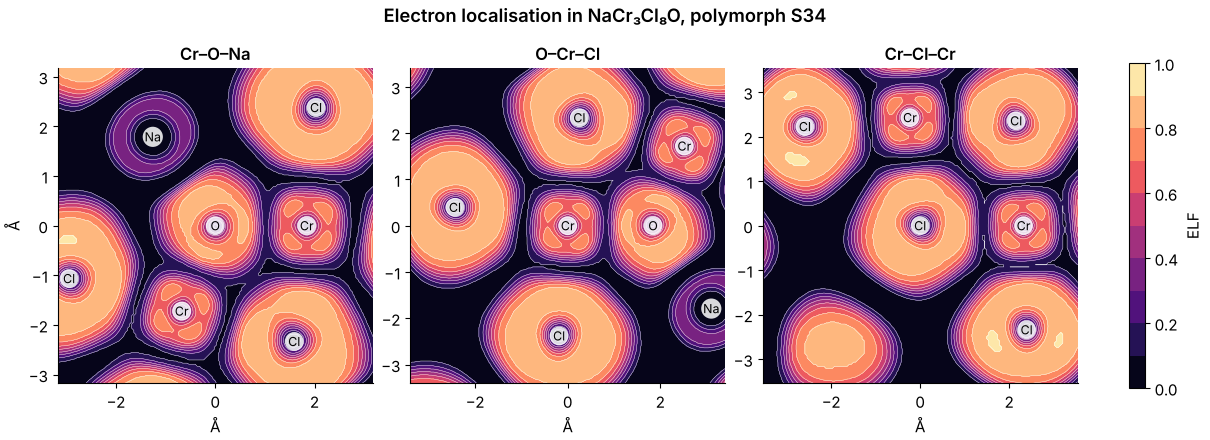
The electron localisation function of the valence electrons in planes through Cr–O–Na, O–Cr–Cl and Cr–Cl–Cr. Atoms within 0.35 Å of a plane are labelled, and values inside their cores mean nothing. Any specks or ragged edges where the density is low are numerical noise.

VASP averages an electron's electrostatic energy in the smooth density over a small sphere round each nucleus. Between atoms of one element, a lower energy tends to bind the core electrons more tightly. It isn't a core level, which also feels exchange and correlation, and the true shape of the atom's own shells inside its sphere. So calculated core levels can split by more or less. These are VASP's values in eV, with the atoms in order of atomic number.

```
 average (electrostatic) potential at core
       1-119.9863       2-119.9810       3 -50.0968       4 -50.1000       5-150.7173
       6-150.3959       7-150.6853       8-150.7487       9-150.8250      10-150.7277
      11-150.7268      12-150.8406      13-150.5381      14-150.7203      15-150.4048
      16-150.6978      17-150.5404      18-150.8464      19-150.7649      20-150.8324
      21-100.9520      22-101.4514      23-100.9438      24-101.4443      25-100.9518
      26-100.9559
```

| Site | Energy at the core (eV) | Below the element's mean (eV) | Madelung potential of the Bader charges (V) | Of the nominal charges (V) |
| --- | --- | --- | --- | --- |
| Na1 | -50.097 | 0.00 | -8.56 | -11.81 |
| Na2 | -50.100 | 0.00 | -8.56 | -11.79 |
| Cr1 | -100.952 | -0.16 | -15.07 | -25.73 |
| Cr2 | -101.451 | +0.33 | -13.42 | -23.03 |
| Cr3 | -100.944 | -0.17 | -15.08 | -25.76 |
| Cr4 | -101.444 | +0.33 | -13.43 | -23.05 |
| Cr5 | -100.952 | -0.16 | -15.19 | -25.94 |
| Cr6 | -100.956 | -0.16 | -15.19 | -25.94 |
| Cl1 | -150.717 | +0.03 | +6.89 | +10.75 |
| Cl2 | -150.396 | -0.29 | +6.10 | +10.91 |
| Cl3 | -150.685 | 0.00 | +6.26 | +10.97 |
| Cl4 | -150.749 | +0.06 | +6.67 | +11.15 |
| Cl5 | -150.825 | +0.14 | +6.95 | +11.36 |
| Cl6 | -150.728 | +0.04 | +5.78 | +11.18 |
| Cl7 | -150.727 | +0.04 | +5.78 | +11.17 |
| Cl8 | -150.841 | +0.15 | +7.15 | +11.44 |
| Cl9 | -150.538 | -0.15 | +7.14 | +11.04 |
| Cl10 | -150.720 | +0.03 | +6.91 | +10.75 |
| Cl11 | -150.405 | -0.28 | +6.11 | +10.94 |
| Cl12 | -150.698 | +0.01 | +6.29 | +11.00 |
| Cl13 | -150.540 | -0.15 | +7.15 | +11.05 |
| Cl14 | -150.846 | +0.16 | +7.16 | +11.45 |
| Cl15 | -150.765 | +0.08 | +6.71 | +11.21 |
| Cl16 | -150.832 | +0.14 | +6.97 | +11.38 |
| O1 | -119.986 | 0.00 | +15.89 | +26.59 |
| O2 | -119.981 | 0.00 | +15.89 | +26.58 |

The Madelung potentials are Ewald sums over point charges at the other nuclei. A higher one binds electrons more tightly, but it leaves out the atom's own charge and the shapes of its neighbours, so it need not follow small shifts. Their energy, E = ½ Σ qV, is -5.15 eV per atom with the Bader charges and -14.54 with the nominal ones.

## Inelastic neutron scattering of polymorph S34

The phonons here are calculated in the learned interatomic potential that was used for the structure search.

A neutron that creates a phonon loses that phonon's energy, so the scattering at each momentum transfer Q maps the spectrum. For one mode of angular frequency ω and eigenvector e, the strength is |Σ b·exp(−Q·U·Q/2)·(Q·e)/√m|²·(n + 1)·ħ/(2ω). Σ runs over the primitive cell's N atoms, b is the natural element's coherent scattering length in pymatgen's table, U the atom's mean square displacement, m its mass and n the mode's occupation. The dynamical matrix is taken at Q with the atoms' positions in its phases, so e already holds the phase factor through which the atoms interfere. S(Q, E) is the sum of the strengths in an energy bin, averaged over the directions of Q, and divided by N and by the bin's width. Modes under 0.1 THz are left out.

### Polymorph S34

The phonons are the learned potential's, from a supercell of 234 atoms. In each of 40 shells of Q, 0.25 1/Å thick, 100 vectors were drawn at random. The table gives S(Q, E) in thousandths of fm² per meV and atom, averaged over ranges of Q in 1/Å. Empty rows are skipped. Below the optical modes the scattering comes from few of the vectors, and is the least sure. Warming fills the low modes, but its thermal factor also weakens every one-phonon line, so the warm spectrum can lie under the cold one at high energies.

| Energy (meV) | 20 K, Q 0 to 2 | 20 K, Q 2 to 4 | 20 K, Q 4 to 6 | 20 K, Q 6 to 8 | 20 K, Q 8 to 10 | 300 K, Q 2 to 10 |
| --- | --- | --- | --- | --- | --- | --- |
| 0.0 to 2.2 | 0.8 | 33.3 | 50.0 | 82.5 | 440.7 | 802.1 |
| 2.2 to 4.3 | 4.8 | 69.5 | 184.8 | 274.4 | 332.6 | 679.9 |
| 4.3 to 6.5 | 4.4 | 81.0 | 186.9 | 313.0 | 516.5 | 662.3 |
| 6.5 to 8.6 | 6.0 | 72.2 | 196.8 | 310.7 | 511.2 | 546.7 |
| 8.6 to 10.8 | 5.4 | 57.2 | 154.9 | 260.0 | 437.7 | 360.8 |
| 10.8 to 13.0 | 6.8 | 64.6 | 167.4 | 270.7 | 418.7 | 311.4 |
| 13.0 to 15.1 | 7.3 | 69.3 | 164.6 | 290.2 | 449.1 | 283.6 |
| 15.1 to 17.3 | 9.2 | 69.6 | 181.4 | 334.9 | 467.3 | 282.5 |
| 17.3 to 19.4 | 9.5 | 62.5 | 155.2 | 267.9 | 405.2 | 214.4 |
| 19.4 to 21.6 | 6.3 | 41.3 | 93.3 | 171.4 | 277.6 | 133.4 |
| 21.6 to 23.8 | 4.3 | 30.6 | 78.2 | 147.7 | 205.5 | 103.2 |
| 23.8 to 25.9 | 2.7 | 21.2 | 50.4 | 93.1 | 132.2 | 66.0 |
| 25.9 to 28.1 | 2.8 | 22.5 | 57.3 | 101.6 | 148.6 | 70.2 |
| 28.1 to 30.2 | 3.8 | 32.1 | 79.2 | 154.3 | 213.8 | 97.5 |
| 30.2 to 32.4 | 5.3 | 48.5 | 119.7 | 224.7 | 320.8 | 142.2 |
| 32.4 to 34.6 | 7.0 | 37.6 | 95.0 | 178.3 | 253.2 | 108.4 |
| 34.6 to 36.7 | 5.3 | 26.6 | 64.7 | 122.9 | 175.0 | 72.5 |
| 36.7 to 38.9 | 4.5 | 20.3 | 58.7 | 101.3 | 143.2 | 59.5 |
| 38.9 to 41.0 | 2.4 | 9.7 | 28.4 | 51.8 | 75.1 | 29.6 |
| 41.0 to 43.2 | 2.3 | 9.8 | 29.3 | 52.9 | 72.7 | 29.1 |
| 43.2 to 45.3 | 2.3 | 9.0 | 27.8 | 47.3 | 71.5 | 26.7 |
| 45.3 to 47.5 | 1.3 | 5.6 | 19.0 | 34.3 | 47.1 | 18.0 |
| 47.5 to 49.7 | 0.2 | 0.9 | 2.8 | 5.1 | 8.2 | 2.8 |
| 73.4 to 75.6 | 1.0 | 5.4 | 13.9 | 22.1 | 35.6 | 13.1 |
| 75.6 to 77.7 | 0.0 | 0.0 | 0.1 | 0.0 | 0.1 | 0.0 |
| 77.7 to 79.9 | 0.1 | 0.7 | 1.5 | 2.7 | 5.6 | 1.7 |
| 79.9 to 82.1 | 0.7 | 4.1 | 10.2 | 18.8 | 29.0 | 10.6 |
| 82.1 to 84.2 | 0.1 | 0.5 | 1.3 | 2.2 | 3.6 | 1.3 |

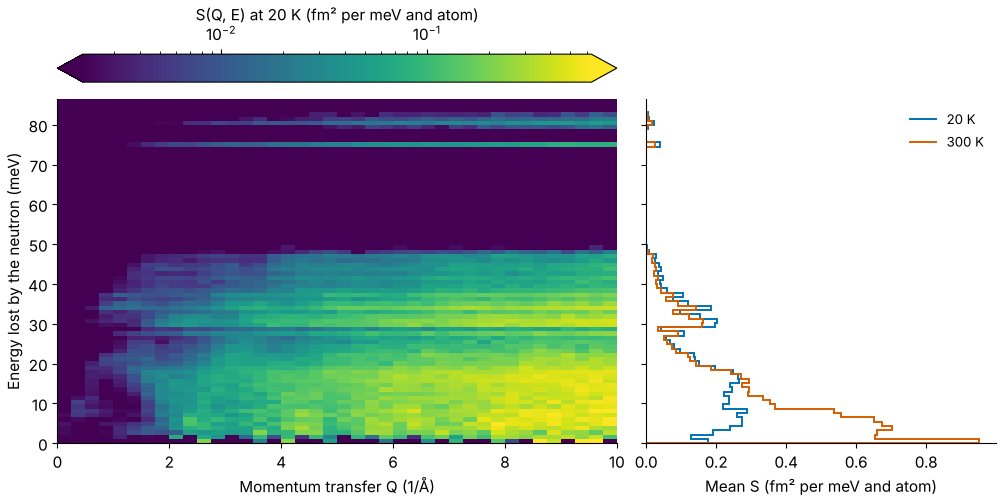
The coherent one-phonon scattering by a powder of S34 at 20 K (left, on a logarithmic scale), and its mean over Q from 2 to 10 1/Å at two temperatures (right). The speckle comes from sampling 100 vectors in each shell of Q.

These are the peaks of the mean spectrum at 20 K. A peak is a bin, 1.08 meV wide, that stands over three combined standard errors above the dip between it and any higher one. The search starts after the first bin that lies wholly above 0.1 THz, and at most the ten highest are listed.

| Energy (meV) | THz | S (fm² per meV and atom) | Standard error of S over ten batches of directions |
| --- | --- | --- | --- |
| 8.1 | 1.96 | 0.2866 | ±0.0119 |
| 15.7 | 3.79 | 0.2657 | ±0.0055 |
| 27.5 | 6.66 | 0.1075 | ±0.0023 |
| 30.8 | 7.44 | 0.2032 | ±0.0048 |
| 34.0 | 8.22 | 0.1853 | ±0.0035 |
| 37.3 | 9.01 | 0.1037 | ±0.0025 |
| 41.6 | 10.05 | 0.0491 | ±0.0011 |
| 43.7 | 10.57 | 0.0413 | ±0.0009 |
| 75.0 | 18.15 | 0.0386 | ±0.0005 |
| 80.4 | 19.45 | 0.0224 | ±0.0009 |

### Limits

As a test, six supercells were drawn from the harmonic phonons' own distribution of displacements, with zero-point motion. This is the rms force that the harmonic constants miss in them, as a share of the whole, at the first of 100, 300 and 600 K where it passes 40%. A large share need not shift an element's mean frequency much.

| T (K) | All atoms of S34 | O | Na | Cl | Cr |
| --- | --- | --- | --- | --- | --- |
| 100 | 20% | 18% | 65% | 21% | 17% |
| 300 | 55% | 23% | 96% | 57% | 23% |

The bars cover the sampling alone. Incoherent scattering, absorption, scattering by several phonons and the modes' widths are left out, as is which Q and E an instrument can reach. In S34 55% of the rms force at 300 K isn't harmonic, so its values at that temperature and above are rough. For Na in S34 65% of the rms force isn't harmonic at 100 K, so that element's motion is rough from there. No separate long-range electric term is added to the phonons, so the splitting of longitudinal from transverse optical modes is missing at Γ and rough near it. The potential has no spins, and magnetic scattering is left out.

## Powder patterns and thermal motion of polymorph S34

DFT here is VASP in r²SCAN+rVV10.

The phonons here are calculated in the learned interatomic potential that was used for the structure search.

A powder pattern is how a laboratory would recognise the phase. The lines' places follow from the cell by Bragg's law, λ = 2d sin θ, and their strengths from the structure factor F = Σ f·exp(−2π² g·U·g)·exp(2πi g·r), summed over the atoms. Here g is the reciprocal vector of length 1/d, r an atom's place, U its tensor of mean square displacements, and f its scattering strength. For X-rays f starts at the atomic number and falls with sin θ/λ, and for neutrons it's a fixed length, which doesn't grow with the atomic number. Both come from standard tables for neutral, natural atoms. The wavelength is set to λ = 1.5406 Å (copper Kα₁) throughout.

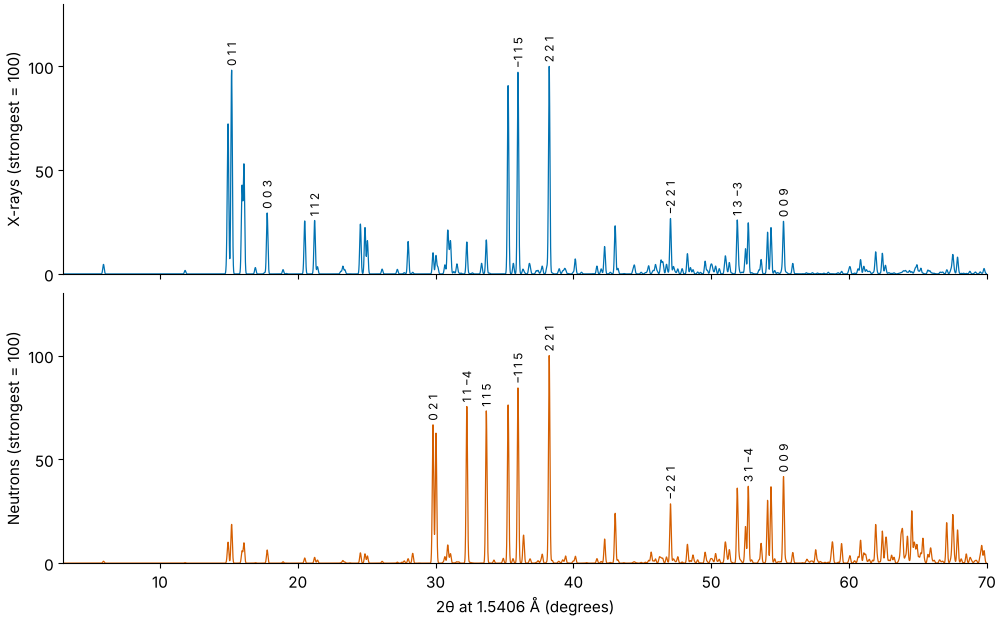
The calculated powder pattern of S34, for X-rays (top) and neutrons (bottom). Lines are given a full width of 0.12°, and some strong peaks are labelled, in the conventional cell of S34, by the reflection that adds the most at their top.

### Polymorph S34

DFT's static cell, in P1, has a = 6.064, b = 6.112 and c = 15.136 Å, with α = 81.0°, β = 89.0° and γ = 78.7°. No thermal expansion could be calculated for it, so that cell is used, and a warm sample's lines would shift.

#### Thermal motion

An atom of mass m has U = Σ E·e·e*/(m·ω²), averaged over the mesh's wave vectors and summed over the branches, where E is a mode's energy with its zero-point part and e the atom's part of its eigenvector. These come from the learned potential's harmonic phonons, on a mesh of 12×12×4. A finite mesh misses a little of the longest waves' motion. At 300 K the distinct sites have the following, in Å², with B = 8π²U for the mean.

| Element and Wyckoff letter | x | y | z | Least U | Middle | Greatest | Mean U | B |
| --- | --- | --- | --- | --- | --- | --- | --- | --- |
| O a | 0.6633 | 0.1364 | 0.0053 | 0.0091 | 0.0101 | 0.0178 | 0.0123 | 0.97 |
| O a | 0.4103 | 0.0549 | 0.6777 | 0.0091 | 0.0101 | 0.0178 | 0.0123 | 0.97 |
| Na a | 0.1282 | 0.3398 | 0.6769 | 0.0125 | 0.0273 | 0.3377 | 0.1258 | 9.93 |
| Na a | 0.9423 | 0.8479 | 0.0081 | 0.0125 | 0.0273 | 0.3377 | 0.1258 | 9.93 |
| Cl a | 0.2984 | 0.0642 | 0.8797 | 0.0109 | 0.0122 | 0.0208 | 0.0146 | 1.16 |
| Cl a | 0.7614 | 0.8143 | 0.4533 | 0.0106 | 0.0123 | 0.0248 | 0.0159 | 1.26 |
| Cl a | 0.3084 | 0.2470 | 0.4753 | 0.0110 | 0.0124 | 0.0218 | 0.0151 | 1.19 |
| Cl a | 0.2682 | 0.7464 | 0.5567 | 0.0116 | 0.0126 | 0.0212 | 0.0151 | 1.20 |
| Cl a | 0.8182 | 0.1985 | 0.5674 | 0.0104 | 0.0124 | 0.0238 | 0.0155 | 1.23 |
| Cl a | 0.2252 | 0.8758 | 0.3367 | 0.0106 | 0.0124 | 0.0241 | 0.0157 | 1.24 |
| Cl a | 0.8486 | 0.3153 | 0.3462 | 0.0106 | 0.0124 | 0.0241 | 0.0157 | 1.24 |
| Cl a | 0.7736 | 0.6877 | 0.6761 | 0.0095 | 0.0123 | 0.0298 | 0.0172 | 1.36 |
| Cl a | 0.3140 | 0.5954 | 0.7854 | 0.0095 | 0.0128 | 0.0233 | 0.0152 | 1.20 |
| Cl a | 0.7756 | 0.1270 | 0.8032 | 0.0109 | 0.0122 | 0.0208 | 0.0146 | 1.16 |
| Cl a | 0.3122 | 0.3771 | 0.2297 | 0.0106 | 0.0123 | 0.0248 | 0.0159 | 1.26 |
| Cl a | 0.7653 | 0.9443 | 0.2075 | 0.0110 | 0.0124 | 0.0218 | 0.0151 | 1.19 |
| Cl a | 0.7602 | 0.5958 | 0.8974 | 0.0095 | 0.0128 | 0.0233 | 0.0152 | 1.20 |
| Cl a | 0.3005 | 0.5042 | 0.0068 | 0.0095 | 0.0123 | 0.0298 | 0.0172 | 1.36 |
| Cl a | 0.8055 | 0.4448 | 0.1263 | 0.0116 | 0.0126 | 0.0212 | 0.0151 | 1.20 |
| Cl a | 0.2554 | 0.9931 | 0.1154 | 0.0104 | 0.0124 | 0.0238 | 0.0155 | 1.23 |
| Cr a | 0.5309 | 0.2269 | 0.1080 | 0.0082 | 0.0096 | 0.0135 | 0.0104 | 0.82 |
| Cr a | 0.0374 | 0.1612 | 0.2272 | 0.0082 | 0.0102 | 0.0147 | 0.0110 | 0.87 |
| Cr a | 0.5426 | 0.9646 | 0.5749 | 0.0082 | 0.0096 | 0.0135 | 0.0104 | 0.82 |
| Cr a | 0.0364 | 0.0300 | 0.4557 | 0.0082 | 0.0101 | 0.0147 | 0.0110 | 0.87 |
| Cr a | 0.5412 | 0.8709 | 0.7788 | 0.0080 | 0.0108 | 0.0114 | 0.0101 | 0.80 |
| Cr a | 0.5327 | 0.3205 | 0.9041 | 0.0080 | 0.0108 | 0.0114 | 0.0101 | 0.80 |

| T (K) | Mean U of O | Mean U of Na | Mean U of Cl | Mean U of Cr |
| --- | --- | --- | --- | --- |
| 0 | 0.0035 | 0.0111 | 0.0032 | 0.0019 |
| 100 | 0.0055 | 0.0434 | 0.0061 | 0.0041 |
| 200 | 0.0088 | 0.0844 | 0.0107 | 0.0072 |
| 300 | 0.0123 | 0.1258 | 0.0155 | 0.0105 |
| 400 | 0.0160 | 0.1674 | 0.0205 | 0.0139 |
| 600 | 0.0235 | 0.2508 | 0.0305 | 0.0207 |
| 900 | 0.0349 | 0.3759 | 0.0457 | 0.0309 |

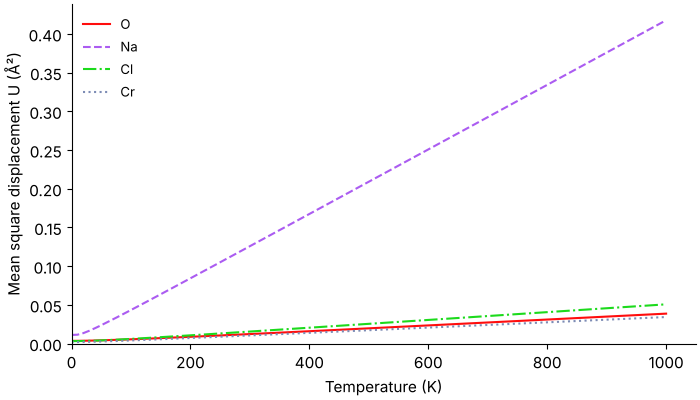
The harmonic mean square displacement along one direction in S34, averaged over directions and over each element's atoms. What remains at 0 K is zero-point motion.

#### The strongest X-ray line, worked through

For 2 2 1, d = 2.3513 Å, so 2θ = 38.25° and sin θ/λ = 0.2126 per Å. Each element's sum is over its atoms in the calculated cell of 26, and holds their phases and thermal factors.

| Element | f (electrons) | Sum, real part | Imaginary part |
| --- | --- | --- | --- |
| O | 5.41 | −1.473 | −1.164 |
| Na | 8.16 | −1.007 | −0.739 |
| Cl | 11.62 | −11.695 | −9.263 |
| Cr | 17.83 | −4.495 | −3.555 |

Adding f times each sum gives |F| = 295.9 electrons. The line's strength is |F|² times the number of equivalent reflections, 2, times the Lorentz and polarisation factor (1 + cos²2θ)/(sin²θ·cos θ) = 15.9. Neutrons have the same form without the factor 1 + cos²2θ.

#### Lines

From 2θ = 3.1° to 70°, 188 distinct reflections reach 1% of the strongest for X-rays or for neutrons. These are the 150 strongest. Reflections that overlap are listed apart.

| h k l | d (Å) | 2θ (°) | Equivalents | X-ray F (electrons) | X-ray strength (strongest = 100) | Neutron F (fm) | Neutron strength (strongest = 100) |
| --- | --- | --- | --- | --- | --- | --- | --- |
| 0 0 1 | 14.9508 | 5.91 | 2 | 9.3 | 4.6 | 2.8 | 0.9 |
| 0 0 2 | 7.4754 | 11.83 | 2 | 11.3 | 1.7 | 2.9 | 0.3 |
| 1 0 0 | 5.9463 | 14.89 | 2 | 36.4 | 11.0 | 8.1 | 1.2 |
| 0 1 0 | 5.9214 | 14.95 | 2 | 90.3 | 67.2 | 22.6 | 9.6 |
| 0 1 1 | 5.8233 | 15.20 | 2 | 111.3 | 98.8 | 32.3 | 19.0 |
| 1 0 −1 | 5.5498 | 15.96 | 2 | 76.1 | 41.8 | 18.8 | 5.8 |
| 1 0 1 | 5.5013 | 16.10 | 2 | 85.9 | 52.4 | 24.6 | 9.8 |
| 0 1 −1 | 5.2344 | 16.92 | 2 | 22.0 | 3.1 | 4.1 | 0.3 |
| 0 0 3 | 4.9836 | 17.78 | 2 | 71.4 | 29.5 | 21.9 | 6.4 |
| 1 0 −2 | 4.6829 | 18.94 | 2 | 20.2 | 2.1 | 7.5 | 0.7 |
| 1 1 −1 | 4.3275 | 20.51 | 2 | 76.0 | 24.9 | 15.8 | 2.5 |
| 1 1 2 | 4.1823 | 21.23 | 2 | 80.3 | 25.9 | 17.2 | 2.8 |
| 0 1 3 | 4.1426 | 21.43 | 2 | 29.8 | 3.5 | 12.7 | 1.5 |
| −1 1 1 | 3.8187 | 23.27 | 2 | 33.5 | 3.7 | 12.7 | 1.3 |
| 1 0 3 | 3.7957 | 23.42 | 2 | 24.6 | 2.0 | 8.2 | 0.5 |
| 1 −1 1 | 3.6236 | 24.55 | 2 | 90.0 | 24.0 | 26.6 | 5.0 |
| −1 1 2 | 3.5759 | 24.88 | 2 | 88.2 | 22.4 | 25.5 | 4.5 |
| 0 1 −3 | 3.5512 | 25.06 | 2 | 75.2 | 16.1 | 22.6 | 3.5 |
| 0 1 4 | 3.4083 | 26.12 | 2 | 30.0 | 2.3 | 11.8 | 0.9 |
| 1 −1 2 | 3.2726 | 27.23 | 2 | 30.5 | 2.2 | 9.1 | 0.5 |
| 1 0 −4 | 3.1829 | 28.01 | 2 | 83.7 | 15.7 | 19.8 | 2.2 |
| 1 0 4 | 3.1464 | 28.34 | 2 | 19.1 | 0.8 | 29.7 | 4.8 |
| 0 2 1 | 2.9942 | 29.82 | 2 | 72.3 | 10.3 | 117.0 | 67.7 |
| 2 0 0 | 2.9732 | 30.03 | 2 | 67.7 | 8.9 | 114.2 | 63.6 |
| 0 1 −4 | 2.9602 | 30.17 | 2 | 38.9 | 2.9 | 5.1 | 0.1 |
| 1 2 1 | 2.9120 | 30.68 | 2 | 46.6 | 4.0 | 19.5 | 1.8 |
| 2 1 0 | 2.8933 | 30.88 | 2 | 99.4 | 18.0 | 38.4 | 6.8 |
| 1 −1 3 | 2.8924 | 30.89 | 2 | 31.2 | 1.8 | 20.0 | 1.9 |
| 1 2 0 | 2.8847 | 30.98 | 2 | 64.3 | 7.5 | 16.3 | 1.2 |
| 2 1 1 | 2.8748 | 31.09 | 2 | 92.3 | 15.3 | 31.4 | 4.5 |
| 1 2 2 | 2.8327 | 31.56 | 2 | 48.7 | 4.1 | 8.3 | 0.3 |
| 1 1 −4 | 2.7719 | 32.27 | 2 | 96.2 | 15.3 | 134.1 | 76.6 |
| 1 0 −5 | 2.6852 | 33.34 | 2 | 57.8 | 5.1 | 4.1 | 0.1 |
| 1 1 5 | 2.6587 | 33.68 | 2 | 99.7 | 15.0 | 136.9 | 73.8 |
| 2 0 −3 | 2.5678 | 34.91 | 2 | 0.2 | 0.0 | 25.1 | 2.3 |
| 1 −1 4 | 2.5429 | 35.27 | 2 | 258.5 | 91.2 | 145.0 | 76.0 |
| 2 0 3 | 2.5391 | 35.32 | 2 | 4.1 | 0.0 | 26.9 | 2.6 |
| 0 2 4 | 2.5188 | 35.62 | 2 | 0.1 | 0.0 | 23.4 | 1.9 |
| 0 1 −5 | 2.5167 | 35.65 | 2 | 62.1 | 5.1 | 9.2 | 0.3 |
| −1 1 5 | 2.4939 | 35.98 | 2 | 271.6 | 96.4 | 156.6 | 85.4 |
| 0 0 6 | 2.4918 | 36.01 | 2 | 35.6 | 1.7 | 12.0 | 0.5 |
| 2 −1 0 | 2.4706 | 36.33 | 2 | 39.4 | 2.0 | 8.0 | 0.2 |
| −2 1 1 | 2.4676 | 36.38 | 2 | 18.0 | 0.4 | 56.6 | 10.9 |
| 1 −2 0 | 2.4652 | 36.42 | 2 | 5.2 | 0.0 | 30.8 | 3.2 |
| −1 2 2 | 2.4408 | 36.79 | 2 | 57.6 | 4.1 | 12.6 | 0.5 |
| 2 1 −3 | 2.4361 | 36.87 | 2 | 8.9 | 0.1 | 23.9 | 1.9 |
| 0 1 6 | 2.4358 | 36.87 | 2 | 44.5 | 2.5 | 2.0 | 0.0 |
| −2 1 2 | 2.4003 | 37.44 | 2 | 37.5 | 1.7 | 16.0 | 0.8 |
| 1 −2 1 | 2.3815 | 37.74 | 2 | 56.2 | 3.7 | 36.6 | 4.3 |
| 2 1 4 | 2.3615 | 38.08 | 2 | 53.5 | 3.3 | 13.3 | 0.6 |
| 1 2 −3 | 2.3531 | 38.22 | 2 | 23.7 | 0.6 | 24.2 | 1.8 |
| 2 2 1 | 2.3513 | 38.25 | 2 | 295.9 | 100.0 | 179.1 | 100.0 |
| 1 0 −6 | 2.3087 | 38.98 | 2 | 44.3 | 2.1 | 9.1 | 0.2 |
| 1 0 6 | 2.2878 | 39.35 | 2 | 43.6 | 2.0 | 7.0 | 0.1 |
| −2 1 3 | 2.2830 | 39.44 | 2 | 39.2 | 1.6 | 34.1 | 3.4 |
| 1 2 5 | 2.2450 | 40.13 | 2 | 77.6 | 6.2 | 25.9 | 1.9 |
| 2 2 −2 | 2.1637 | 41.71 | 2 | 62.0 | 3.6 | 26.3 | 1.8 |
| 2 1 5 | 2.1484 | 42.02 | 2 | 49.3 | 2.2 | 15.9 | 0.7 |
| −2 1 4 | 2.1364 | 42.27 | 2 | 115.1 | 12.1 | 66.8 | 11.6 |
| 1 −2 3 | 2.1003 | 43.03 | 2 | 163.0 | 23.3 | 98.3 | 24.4 |
| 2 2 4 | 2.0912 | 43.23 | 2 | 55.7 | 2.7 | 25.6 | 1.6 |
| −1 2 5 | 2.0416 | 44.33 | 2 | 48.0 | 1.9 | 12.0 | 0.3 |
| 1 2 6 | 2.0374 | 44.43 | 2 | 69.9 | 4.0 | 16.0 | 0.6 |
| 1 3 0 | 1.9933 | 45.47 | 2 | 63.4 | 3.1 | 22.4 | 1.2 |
| 0 3 2 | 1.9860 | 45.64 | 2 | 4.8 | 0.0 | 48.7 | 5.4 |
| 3 1 −1 | 1.9730 | 45.96 | 2 | 71.4 | 3.9 | 29.8 | 2.0 |
| 3 0 1 | 1.9617 | 46.24 | 2 | 0.7 | 0.0 | 35.0 | 2.7 |
| 0 2 −5 | 1.9575 | 46.35 | 2 | 67.1 | 3.3 | 22.0 | 1.1 |
| 1 3 3 | 1.9564 | 46.37 | 2 | 66.1 | 3.2 | 23.2 | 1.2 |
| 3 1 2 | 1.9522 | 46.48 | 2 | 75.9 | 4.3 | 32.2 | 2.3 |
| 2 1 6 | 1.9502 | 46.53 | 2 | 51.5 | 2.0 | 4.4 | 0.0 |
| 1 −2 4 | 1.9414 | 46.75 | 2 | 69.2 | 3.5 | 34.9 | 2.7 |
| −2 2 1 | 1.9300 | 47.05 | 2 | 193.3 | 26.8 | 115.8 | 29.0 |
| 2 0 −6 | 1.9219 | 47.26 | 2 | 67.6 | 3.2 | 22.4 | 1.1 |
| 3 0 2 | 1.9099 | 47.57 | 2 | 51.1 | 1.8 | 34.6 | 2.5 |
| 2 0 6 | 1.8979 | 47.89 | 2 | 61.0 | 2.6 | 16.5 | 0.6 |
| −1 2 6 | 1.8837 | 48.28 | 2 | 119.8 | 9.7 | 66.0 | 9.0 |
| 0 2 7 | 1.8757 | 48.49 | 2 | 67.5 | 3.1 | 23.9 | 1.2 |
| 0 3 4 | 1.8692 | 48.67 | 2 | 44.6 | 1.3 | 39.9 | 3.3 |
| 2 −1 5 | 1.8378 | 49.56 | 2 | 97.6 | 6.1 | 50.9 | 5.1 |
| −2 1 6 | 1.8245 | 49.95 | 2 | 62.4 | 2.4 | 28.0 | 1.5 |
| 2 3 2 | 1.8219 | 50.02 | 2 | 70.8 | 3.1 | 25.2 | 1.2 |
| 3 2 0 | 1.8195 | 50.09 | 2 | 59.5 | 2.2 | 25.9 | 1.3 |
| 2 −2 2 | 1.8118 | 50.32 | 2 | 78.4 | 3.8 | 49.2 | 4.7 |
| 3 2 2 | 1.8029 | 50.59 | 2 | 64.8 | 2.6 | 31.2 | 1.9 |
| 1 0 −8 | 1.7894 | 51.00 | 2 | 79.6 | 3.8 | 50.2 | 4.8 |
| −2 2 4 | 1.7879 | 51.04 | 2 | 82.2 | 4.0 | 52.3 | 5.2 |
| 1 −1 7 | 1.7856 | 51.11 | 2 | 60.8 | 2.2 | 41.2 | 3.2 |
| 0 3 5 | 1.7790 | 51.31 | 2 | 96.4 | 5.5 | 58.0 | 6.3 |
| 1 3 −3 | 1.7606 | 51.89 | 2 | 203.9 | 23.9 | 139.1 | 35.5 |
| 3 0 −4 | 1.7605 | 51.90 | 2 | 58.8 | 2.0 | 21.1 | 0.8 |
| −1 1 8 | 1.7572 | 52.00 | 2 | 64.9 | 2.4 | 43.8 | 3.5 |
| 3 0 4 | 1.7419 | 52.49 | 2 | 146.8 | 12.1 | 99.3 | 17.8 |
| 3 1 −4 | 1.7357 | 52.69 | 2 | 210.8 | 24.7 | 144.9 | 37.6 |
| 2 3 −2 | 1.7124 | 53.47 | 2 | 59.7 | 1.9 | 29.1 | 1.5 |
| 0 1 −8 | 1.7078 | 53.62 | 2 | 114.3 | 7.0 | 74.4 | 9.6 |
| 3 1 5 | 1.6942 | 54.09 | 2 | 195.9 | 20.1 | 133.4 | 30.5 |
| 1 3 6 | 1.6870 | 54.34 | 2 | 208.3 | 22.4 | 148.1 | 37.4 |
| 3 0 −5 | 1.6619 | 55.23 | 2 | 104.4 | 5.4 | 65.2 | 7.1 |
| 0 0 9 | 1.6612 | 55.25 | 2 | 203.0 | 20.5 | 147.4 | 36.0 |
| 0 3 −4 | 1.6433 | 55.91 | 2 | 78.8 | 3.0 | 41.3 | 2.8 |
| 3 0 5 | 1.6425 | 55.94 | 2 | 68.9 | 2.3 | 39.6 | 2.5 |
| 1 −3 3 | 1.5994 | 57.58 | 2 | 8.8 | 0.0 | 64.7 | 6.5 |
| 3 −1 4 | 1.5706 | 58.74 | 2 | 2.6 | 0.0 | 57.1 | 4.9 |
| −3 1 5 | 1.5688 | 58.82 | 2 | 14.7 | 0.1 | 74.5 | 8.3 |
| −1 3 6 | 1.5533 | 59.46 | 2 | 17.6 | 0.1 | 78.3 | 9.1 |
| 1 2 9 | 1.5393 | 60.06 | 2 | 59.1 | 1.4 | 37.6 | 2.1 |
| −2 3 1 | 1.5254 | 60.66 | 2 | 75.6 | 2.3 | 44.3 | 2.8 |
| −2 3 2 | 1.5213 | 60.84 | 2 | 125.4 | 6.3 | 86.4 | 10.7 |
| 3 −2 0 | 1.5159 | 61.08 | 2 | 81.7 | 2.7 | 48.4 | 3.3 |
| 4 1 0 | 1.5133 | 61.20 | 2 | 8.4 | 0.0 | 50.3 | 3.6 |
| 0 4 2 | 1.4971 | 61.93 | 2 | 162.8 | 10.2 | 114.0 | 18.1 |
| 3 −2 1 | 1.4948 | 62.04 | 2 | 24.0 | 0.2 | 37.6 | 2.0 |
| 4 0 0 | 1.4866 | 62.42 | 2 | 157.6 | 9.4 | 106.2 | 15.5 |
| 2 1 9 | 1.4817 | 62.65 | 2 | 102.3 | 3.9 | 75.2 | 7.7 |
| 0 2 −8 | 1.4801 | 62.72 | 2 | 25.7 | 0.2 | 80.5 | 8.8 |
| −1 2 9 | 1.4724 | 63.09 | 2 | 21.3 | 0.2 | 50.8 | 3.5 |
| −2 3 4 | 1.4687 | 63.27 | 2 | 38.0 | 0.5 | 45.6 | 2.8 |
| 3 −2 2 | 1.4605 | 63.66 | 2 | 24.5 | 0.2 | 35.7 | 1.7 |
| 2 0 −9 | 1.4582 | 63.78 | 2 | 35.3 | 0.5 | 94.9 | 12.0 |
| 2 4 2 | 1.4560 | 63.88 | 2 | 42.2 | 0.6 | 104.9 | 14.6 |
| 0 4 −1 | 1.4512 | 64.12 | 2 | 54.5 | 1.1 | 37.9 | 1.9 |
| 4 2 1 | 1.4487 | 64.24 | 2 | 34.1 | 0.4 | 97.8 | 12.6 |
| 3 3 −3 | 1.4425 | 64.55 | 2 | 50.1 | 0.9 | 113.9 | 17.0 |
| 2 0 9 | 1.4424 | 64.56 | 2 | 18.5 | 0.1 | 75.5 | 7.5 |
| 2 −1 8 | 1.4392 | 64.72 | 2 | 38.3 | 0.5 | 81.8 | 8.7 |
| 4 1 −3 | 1.4374 | 64.81 | 2 | 83.7 | 2.4 | 63.8 | 5.3 |
| 1 4 −2 | 1.4351 | 64.93 | 2 | 111.1 | 4.3 | 82.0 | 8.7 |
| 3 1 −7 | 1.4323 | 65.07 | 2 | 57.6 | 1.1 | 45.2 | 2.7 |
| 4 0 −3 | 1.4296 | 65.21 | 2 | 73.6 | 1.9 | 56.8 | 4.2 |
| 0 2 10 | 1.4266 | 65.36 | 2 | 34.9 | 0.4 | 96.5 | 12.0 |
| 4 0 3 | 1.4196 | 65.72 | 2 | 73.6 | 1.8 | 57.1 | 4.2 |
| 0 4 5 | 1.4169 | 65.86 | 2 | 62.3 | 1.3 | 45.2 | 2.6 |
| 3 −2 3 | 1.4156 | 65.94 | 2 | 23.4 | 0.2 | 67.8 | 5.8 |
| 3 3 6 | 1.3941 | 67.08 | 2 | 54.0 | 0.9 | 117.7 | 17.2 |
| 3 1 8 | 1.3935 | 67.12 | 2 | 60.0 | 1.2 | 49.9 | 3.1 |
| −1 4 1 | 1.3879 | 67.42 | 2 | 70.7 | 1.6 | 42.5 | 2.2 |
| 2 2 −8 | 1.3859 | 67.53 | 2 | 166.8 | 8.9 | 136.2 | 22.8 |
| 1 3 9 | 1.3841 | 67.64 | 2 | 57.6 | 1.1 | 45.0 | 2.5 |
| −4 1 1 | 1.3799 | 67.87 | 2 | 113.1 | 4.0 | 83.2 | 8.5 |
| 1 1 −10 | 1.3798 | 67.87 | 2 | 80.4 | 2.0 | 51.4 | 3.2 |
| 4 −1 0 | 1.3796 | 67.88 | 2 | 75.3 | 1.8 | 46.8 | 2.7 |
| 1 −4 0 | 1.3749 | 68.15 | 2 | 27.9 | 0.2 | 38.6 | 1.8 |
| 3 0 −8 | 1.3685 | 68.51 | 2 | 24.5 | 0.2 | 55.5 | 3.7 |
| 2 1 10 | 1.3639 | 68.77 | 2 | 63.0 | 1.2 | 40.3 | 1.9 |
| 1 −4 1 | 1.3512 | 69.51 | 2 | 26.9 | 0.2 | 39.9 | 1.9 |
| −3 2 6 | 1.3496 | 69.60 | 2 | 1.8 | 0.0 | 45.9 | 2.5 |
| 0 3 −7 | 1.3490 | 69.64 | 2 | 29.5 | 0.3 | 73.2 | 6.3 |
| 1 1 11 | 1.3464 | 69.80 | 2 | 81.8 | 2.0 | 51.6 | 3.1 |
| −4 1 3 | 1.3463 | 69.80 | 2 | 41.9 | 0.5 | 47.8 | 2.7 |

### Limits

As a test, six supercells were drawn from the harmonic phonons' own distribution of displacements, with zero-point motion. This is the rms force that the harmonic constants miss in them, as a share of the whole, at the first of 100, 300 and 600 K where it passes 40%. A large share need not shift an element's mean frequency much.

| T (K) | All atoms of S34 | O | Na | Cl | Cr |
| --- | --- | --- | --- | --- | --- |
| 100 | 20% | 18% | 65% | 21% | 17% |
| 300 | 55% | 23% | 96% | 57% | 23% |

Texture, absorption, anomalous scattering and diffuse scattering are left out. No thermal expansion could be calculated for S34, so its cell is the static one, and a warm sample's lines would shift. The neutron pattern is the nuclei's alone, with no magnetic lines. In S34 55% of the rms force at 300 K isn't harmonic, so its values at that temperature and above are rough. For Na in S34 65% of the rms force isn't harmonic at 100 K, so that element's motion is rough from there. No separate long-range electric term is added to the phonons, so the splitting of longitudinal from transverse optical modes is missing at Γ and rough near it.

## Local structure and the atoms' vibrations of polymorph S34

The phonons here are calculated in the learned interatomic potential that was used for the structure search.

Total scattering and X-ray absorption fine structure see distances between atoms, blurred by vibration. Neighbours tend to move together, so the blur is less than their separate motions would give. For two atoms joined by the unit vector d, the mean square relative displacement is σ² = d·U₁·d + d·U₂·d − 2⟨(d·u₁)(d·u₂)⟩, where U is an atom's own mean square displacement and the last term is summed over all the phonons with their phases.

### Polymorph S34

The phonons are the learned potential's, from a supercell of 234 atoms and a mesh of 12×12×4 wave vectors. Distances are those of its static structure, with no thermal expansion.

#### Near contacts

Each row is a set of contacts that symmetry makes equal, in the first shell of its two elements. Two elements are listed if their shortest distance is within 1.25 times the larger of their nearest-neighbour distances. A shell ends at the widest gap in their distances that begins within 1.35 times the shortest. σ² is in Å². The last column is the share of the two atoms' separate motion at 300 K that their moving together removes.

| Pair | Length (Å) | In the primitive cell | σ² at 20 K | σ² at 100 K | σ² at 200 K | σ² at 300 K | σ² at 450 K | σ² at 600 K | Correlation |
| --- | --- | --- | --- | --- | --- | --- | --- | --- | --- |
| Na–O | 2.198 | 2 | 0.0046 | 0.0048 | 0.0059 | 0.0074 | 0.0100 | 0.0128 | 68% |
| Cl–O | 2.799 | 2 | 0.0037 | 0.0038 | 0.0046 | 0.0057 | 0.0076 | 0.0097 | 71% |
| Cl–O | 3.063 | 2 | 0.0054 | 0.0061 | 0.0083 | 0.0112 | 0.0158 | 0.0206 | 62% |
| Cl–O | 3.082 | 2 | 0.0054 | 0.0061 | 0.0084 | 0.0113 | 0.0160 | 0.0209 | 58% |
| Cl–O | 3.131 | 2 | 0.0047 | 0.0057 | 0.0081 | 0.0110 | 0.0156 | 0.0203 | 51% |
| Cl–O | 3.133 | 2 | 0.0047 | 0.0056 | 0.0080 | 0.0109 | 0.0154 | 0.0201 | 51% |
| Cl–O | 3.151 | 2 | 0.0055 | 0.0063 | 0.0088 | 0.0119 | 0.0169 | 0.0221 | 55% |
| Cl–O | 3.170 | 2 | 0.0054 | 0.0062 | 0.0086 | 0.0115 | 0.0164 | 0.0214 | 58% |
| Cr–O | 1.839 | 2 | 0.0022 | 0.0022 | 0.0023 | 0.0026 | 0.0031 | 0.0037 | 86% |
| Cr–O | 1.847 | 2 | 0.0023 | 0.0023 | 0.0024 | 0.0026 | 0.0032 | 0.0038 | 86% |
| Na–Cl | 2.726 | 2 | 0.0051 | 0.0063 | 0.0092 | 0.0127 | 0.0183 | 0.0241 | 43% |
| Na–Cl | 2.819 | 2 | 0.0076 | 0.0101 | 0.0164 | 0.0235 | 0.0344 | 0.0455 | 41% |
| Na–Cl | 2.868 | 2 | 0.0079 | 0.0111 | 0.0183 | 0.0263 | 0.0387 | 0.0512 | 35% |
| Na–Cl | 3.062 | 2 | 0.0270 | 0.0920 | 0.1801 | 0.2690 | 0.4027 | 0.5366 | 11% |
| Na–Cl | 3.220 | 2 | 0.0311 | 0.1095 | 0.2151 | 0.3214 | 0.4813 | 0.6414 | −1% |
| Na–Cl | 3.284 | 2 | 0.0228 | 0.0709 | 0.1377 | 0.2054 | 0.3073 | 0.4094 | 3% |
| Na–Cl | 3.373 | 2 | 0.0230 | 0.0716 | 0.1392 | 0.2076 | 0.3107 | 0.4138 | 3% |
| Cr–Cl | 2.319 | 2 | 0.0025 | 0.0025 | 0.0031 | 0.0039 | 0.0054 | 0.0070 | 84% |
| Cr–Cl | 2.333 | 4 | 0.0025 | 0.0026 | 0.0032 | 0.0041 | 0.0057 | 0.0073 | 82% |
| Cr–Cl | 2.342 | 2 | 0.0025 | 0.0027 | 0.0033 | 0.0042 | 0.0059 | 0.0076 | 80% |
| Cr–Cl | 2.343 | 2 | 0.0025 | 0.0027 | 0.0033 | 0.0042 | 0.0058 | 0.0075 | 80% |
| Cr–Cl | 2.352 | 2 | 0.0026 | 0.0027 | 0.0034 | 0.0044 | 0.0062 | 0.0080 | 81% |
| Cr–Cl | 2.356 | 2 | 0.0026 | 0.0028 | 0.0035 | 0.0045 | 0.0062 | 0.0081 | 79% |
| Cr–Cl | 2.360 | 2 | 0.0027 | 0.0028 | 0.0035 | 0.0045 | 0.0063 | 0.0081 | 79% |
| Cr–Cl | 2.361 | 2 | 0.0027 | 0.0029 | 0.0037 | 0.0048 | 0.0067 | 0.0087 | 80% |
| Cr–Cl | 2.363 | 2 | 0.0027 | 0.0029 | 0.0036 | 0.0047 | 0.0066 | 0.0085 | 81% |
| Cr–Cl | 2.367 | 2 | 0.0028 | 0.0029 | 0.0037 | 0.0049 | 0.0068 | 0.0088 | 80% |
| Cr–Cl | 2.375 | 2 | 0.0028 | 0.0030 | 0.0039 | 0.0051 | 0.0072 | 0.0093 | 78% |
| Cr–Cl | 2.379 | 2 | 0.0028 | 0.0030 | 0.0039 | 0.0051 | 0.0071 | 0.0092 | 77% |
| Cr–Cl | 2.383 | 2 | 0.0029 | 0.0031 | 0.0040 | 0.0053 | 0.0074 | 0.0096 | 79% |
| Cr–Cl | 2.429 | 2 | 0.0029 | 0.0032 | 0.0042 | 0.0056 | 0.0078 | 0.0102 | 73% |
| Cr–Cl | 2.454 | 2 | 0.0031 | 0.0034 | 0.0046 | 0.0062 | 0.0088 | 0.0114 | 69% |

Where a shell is narrow, a measurement sees its thermal σ² and the static variance of its lengths added together. By kind, and split at any gap of over 0.2 Å, these are:

| Pair | Contacts in the primitive cell | Mean length (Å) | Static variance (Å²) | Thermal σ² at 20 K (Å²) | At 300 K | Range of lengths (Å) | Range of σ² at 300 K |
| --- | --- | --- | --- | --- | --- | --- | --- |
| Na–O | 2 | 2.198 | 0.0000 | 0.0046 | 0.0074 | 2.198 to 2.198 | 0.0074 to 0.0074 |
| Cl–O from 2.80 Å | 2 | 2.799 | 0.0000 | 0.0037 | 0.0057 | 2.799 to 2.799 | 0.0057 to 0.0057 |
| Cl–O from 3.06 Å | 12 | 3.122 | 0.0014 | 0.0052 | 0.0113 | 3.063 to 3.170 | 0.0109 to 0.0119 |
| Cr–O | 4 | 1.843 | 0.0000 | 0.0022 | 0.0026 | 1.839 to 1.847 | 0.0026 to 0.0026 |
| Na–Cl | 14 | 3.050 | 0.0542 | 0.0178 | 0.1523 | 2.726 to 3.373 | 0.0127 to 0.3214 |
| Cr–Cl | 32 | 2.366 | 0.0011 | 0.0027 | 0.0047 | 2.319 to 2.454 | 0.0039 to 0.0062 |

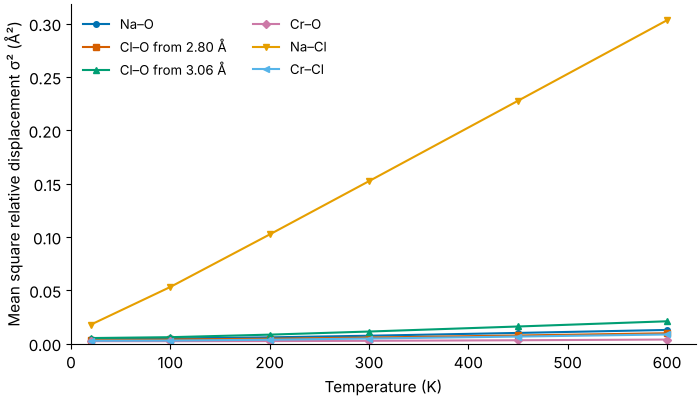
The mean σ² of each kind of near contact in S34. A stiff bond has a small value that rises slowly.

#### Pair distribution

Every pair within 13.5 Å adds a Gaussian of variance σ² at its distance. With ρᵢⱼ(r) the pairs of two elements per Å and per atom, each counted from both of its atoms, ρ the atoms per Å³ and w an element's weight, G(r) = Σ wᵢ·wⱼ·ρᵢⱼ(r)/(⟨w⟩²·r) − 4πr·ρ. Here ρ = 1/20.845. For X-rays w is taken as the atomic number, and for neutrons it is the natural element's scattering length in pymatgen's table. At 300 K, in 1/Å²:

| r (Å) | X-rays | neutrons |
| --- | --- | --- |
| 1.20 | −0.72 | −0.72 |
| 1.30 | −0.78 | −0.78 |
| 1.40 | −0.84 | −0.84 |
| 1.50 | −0.90 | −0.90 |
| 1.60 | −0.96 | −0.96 |
| 1.70 | −1.01 | −1.01 |
| 1.80 | −0.49 | −0.73 |
| 1.90 | −0.71 | −0.88 |
| 2.00 | −1.18 | −1.18 |
| 2.10 | −1.19 | −1.18 |
| 2.20 | −0.59 | −0.89 |
| 2.30 | 4.22 | 1.29 |
| 2.40 | 4.82 | 1.51 |
| 2.50 | −0.02 | −0.77 |
| 2.60 | −1.27 | −1.32 |
| 2.70 | −1.27 | −1.19 |
| 2.80 | −1.22 | −1.04 |
| 2.90 | −1.33 | −1.18 |
| 3.00 | −0.81 | −0.68 |
| 3.10 | 0.14 | 0.92 |
| 3.20 | 0.69 | 2.60 |
| 3.30 | 1.38 | 3.59 |
| 3.40 | 1.91 | 3.65 |
| 3.50 | 1.78 | 2.53 |
| 3.60 | 0.64 | 1.17 |
| 3.70 | −0.61 | 0.04 |
| 3.80 | −1.20 | −0.70 |
| 3.90 | −1.19 | −1.01 |
| 4.00 | −0.77 | −0.98 |
| 4.10 | −0.36 | −0.80 |
| 4.20 | −0.07 | −0.52 |
| 4.30 | −0.05 | −0.55 |
| 4.40 | −0.57 | −1.11 |
| 4.50 | −1.04 | −1.40 |
| 4.60 | −0.74 | −0.67 |
| 4.70 | −0.27 | 0.21 |
| 4.80 | −0.81 | −0.64 |
| 4.90 | −1.27 | −1.37 |
| 5.00 | −1.35 | −1.47 |
| 5.10 | −1.11 | −1.37 |
| 5.20 | −0.53 | −1.07 |
| 5.30 | 0.45 | −0.52 |
| 5.40 | 1.23 | 0.02 |
| 5.50 | 1.43 | 0.46 |
| 5.60 | 1.52 | 0.99 |
| 5.70 | 1.56 | 1.59 |
| 5.80 | 1.37 | 2.13 |
| 5.90 | 1.36 | 2.52 |
| 6.00 | 1.54 | 2.44 |
| 6.10 | 1.11 | 1.61 |
| 6.20 | −0.11 | 0.24 |
| 6.30 | −1.19 | −0.89 |
| 6.40 | −1.63 | −1.32 |
| 6.50 | −1.61 | −1.21 |
| 6.60 | −1.34 | −0.92 |
| 6.70 | −0.92 | −0.67 |
| 6.80 | −0.51 | −0.56 |
| 6.90 | −0.18 | −0.52 |
| 7.00 | 0.02 | −0.44 |
| 7.10 | 0.01 | −0.28 |
| 7.20 | −0.07 | −0.08 |
| 7.30 | 0.08 | 0.17 |
| 7.40 | 0.55 | 0.54 |
| 7.50 | 1.02 | 0.94 |
| 7.60 | 1.29 | 1.11 |
| 7.70 | 1.45 | 1.04 |
| 7.80 | 1.38 | 0.64 |
| 7.90 | 0.90 | −0.07 |
| 8.00 | 0.21 | −0.74 |

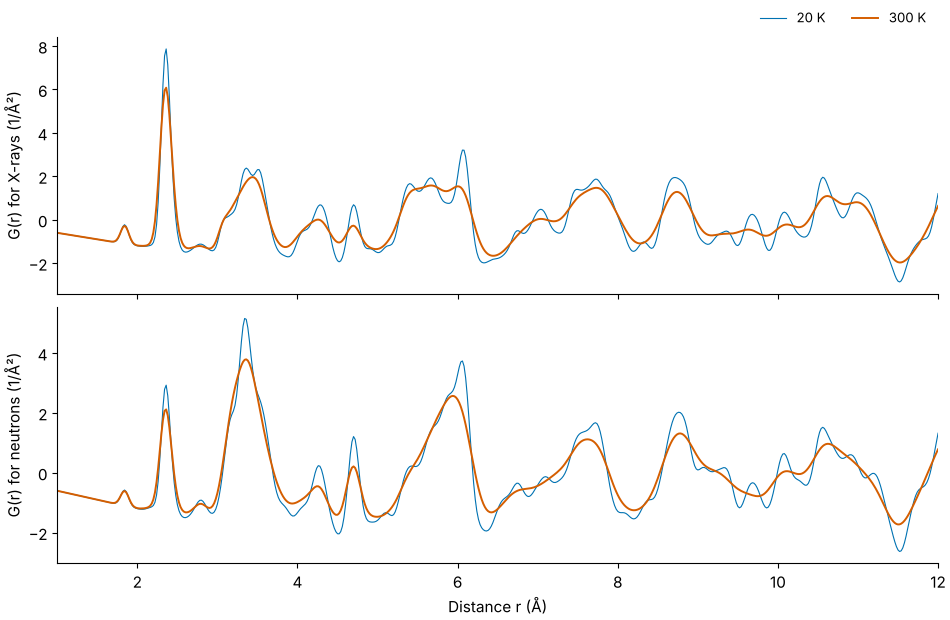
The reduced pair distribution function of S34 at 20 and 300 K, weighted for X-rays and for neutrons. The peaks' widths come from harmonic vibration alone, with no instrument's blur.

#### Kinetic energies and isotopes

An atom's kinetic energy K is half of its share of every mode's energy, and its mean force constant is its mass times its mean square angular frequency. K exceeds the classical 3kT/2 by an amount that, when hot, goes as the force constant over the mass, so among one element's sites the stiffest draws the heavy isotopes most. Modes too soft to count elsewhere are given their classical energy here. For a nominal isotope one unit heavier than the element's mean mass m, whether or not it has one, ln β = (K/kT − 3/2)/(m + 1), to first order in the mass. For the first site below at 300 K that is (54.850/25.852 − 1.5)/(16.00 + 1) = 36.57×10⁻³. Between two phases at equilibrium the difference of their 1000 ln β is the vibrational part of the fractionation, per thousand. In the heaviest elements the nucleus's size matters more.

| Element | Atoms | Nearest neighbour (Å) | K at 20 K (meV) | K at 300 K | K at 600 K | Force constant (N/m) | 1000 ln β at 300 K | At 600 K |
| --- | --- | --- | --- | --- | --- | --- | --- | --- |
| O | 2 | 1.839 | 41.892 | 54.850 | 86.331 | 230 | 36.57 | 9.98 |
| Na | 2 | 2.198 | 12.487 | 40.681 | 78.527 | 36 | 3.07 | 0.78 |
| Cl | 2 | 2.375 | 18.415 | 42.111 | 79.256 | 96 | 3.54 | 0.90 |
| Cl | 2 | 2.319 | 18.642 | 42.241 | 79.325 | 100 | 3.68 | 0.94 |
| Cl | 2 | 2.352 | 19.071 | 42.394 | 79.404 | 105 | 3.84 | 0.98 |
| Cl | 2 | 2.363 | 18.796 | 42.251 | 79.328 | 100 | 3.69 | 0.94 |
| Cl | 2 | 2.360 | 18.740 | 42.230 | 79.317 | 100 | 3.66 | 0.93 |
| Cl | 2 | 2.333 | 19.461 | 42.582 | 79.503 | 110 | 4.04 | 1.03 |
| Cl | 2 | 2.342 | 19.291 | 42.601 | 79.515 | 111 | 4.06 | 1.04 |
| Cl | 2 | 2.361 | 18.253 | 42.025 | 79.210 | 94 | 3.45 | 0.88 |
| Cr | 2 | 1.847 | 24.527 | 44.919 | 80.764 | 269 | 4.48 | 1.17 |
| Cr | 2 | 2.319 | 23.825 | 44.382 | 80.446 | 241 | 4.09 | 1.05 |
| Cr | 2 | 1.839 | 24.425 | 44.881 | 80.748 | 268 | 4.45 | 1.16 |

### Limits

As a test, six supercells were drawn from the harmonic phonons' own distribution of displacements, with zero-point motion. This is the rms force that the harmonic constants miss in them, as a share of the whole, at the first of 100, 300 and 600 K where it passes 40%. A large share need not shift an element's mean frequency much.

| T (K) | All atoms of S34 | O | Na | Cl | Cr |
| --- | --- | --- | --- | --- | --- |
| 100 | 20% | 18% | 65% | 21% | 17% |
| 300 | 55% | 23% | 96% | 57% | 23% |

The motion is harmonic, so the peaks are symmetric. These values have no error bar of their own. The potential has no spins, so magnetic order, its heat capacity and its coupling to the lattice are left out. In S34 55% of the rms force at 300 K isn't harmonic, so its values at that temperature and above are rough. For Na in S34 65% of the rms force isn't harmonic at 100 K, so that element's motion is rough from there. No separate long-range electric term is added to the phonons, so the splitting of longitudinal from transverse optical modes is missing at Γ and rough near it. A shell ends at the widest gap in its distances that begins within 1.35 times the shortest. For loose contacts a small change of structure can move that end far, so their counts and means can't be compared between polymorphs. The Cl–O contacts stop at 3.170 Å, and the next is at 3.860 Å.

## Optical properties of NaCr3Cl8O in polymorph S34

It is one ordered structure, in space group P1.

#### Set-up

The cell has 26 atoms, and these vectors in Å, which fix the axes x, y and z and all fractional coordinates: a₁ = (6.0641, 0.0075, 0.0012); a₂ = (1.1887, 5.9955, 0.0059); a₃ = (0.2677, 2.3338, 14.9531). The ground state is that of r²SCAN+rVV10 in VASP, at 600 eV on a 4×4×2 mesh, with 222 valence electrons. A Hubbard U − J of 2.2 eV on the d shell of Cr is added, as calculated in VASP for this composition, chosen within the range tried to match HSE06's moment, and the structure is kept as it was relaxed, without a U and with the relaxation's own spins. The spins are in the lowest collinear order that was found for a cell of 26 atoms, with all parallel.

```
       N       E                     dE             d eps       ncg     rms          rms(c)
DAV:   1     0.432774403987E+04    0.43277E+04   -0.10295E+05 13395   0.179E+03
DAV:   2     0.583990035356E+03   -0.37438E+04   -0.35689E+04 18810   0.951E+02
DAV:   3    -0.216191102368E+03   -0.80018E+03   -0.75887E+03 21930   0.479E+02
DAV:   4    -0.323256358702E+03   -0.10707E+03   -0.10239E+03 22530   0.197E+02
DAV:   5    -0.335137429022E+03   -0.11881E+02   -0.11170E+02 23460   0.741E+01
DAV:   6    -0.336850191025E+03   -0.17128E+01   -0.16196E+01 22335   0.234E+01    0.443E+01
DAV:   7    -0.244604809681E+03    0.92245E+02   -0.93143E+01 20880   0.977E+01    0.231E+01
DAV:   8    -0.244518304389E+03    0.86505E-01   -0.35605E+01 22800   0.519E+01    0.189E+01
DAV:   9    -0.245566223397E+03   -0.10479E+01   -0.32159E+00 22410   0.147E+01    0.151E+01
DAV:  10    -0.245853117209E+03   -0.28689E+00   -0.33117E+00 22215   0.192E+01    0.405E+00
DAV:  11    -0.246147031914E+03   -0.29391E+00   -0.55096E-01 22560   0.713E+00    0.262E+00
DAV:  12    -0.246175572508E+03   -0.28541E-01   -0.12296E-01 22800   0.688E+00    0.105E+00
DAV:  13    -0.246178671878E+03   -0.30994E-02   -0.25743E-02 22170   0.966E-01    0.606E-01
DAV:  14    -0.246176177102E+03    0.24948E-02   -0.12024E-02 22005   0.639E-01    0.268E-01
DAV:  15    -0.246176259425E+03   -0.82323E-04   -0.28222E-03 22815   0.420E-01    0.153E-01
DAV:  16    -0.246176277473E+03   -0.18049E-04   -0.44041E-04 22530   0.186E-01    0.929E-02
DAV:  17    -0.246176337976E+03   -0.60503E-04   -0.20267E-04 21975   0.131E-01    0.414E-02
DAV:  18    -0.246176350842E+03   -0.12865E-04   -0.18220E-05 12285   0.562E-02    0.236E-02
DAV:  19    -0.246176360159E+03   -0.93170E-05   -0.26037E-05 12240   0.485E-02    0.134E-02
DAV:  20    -0.246176362235E+03   -0.20762E-05   -0.17837E-05 11295   0.435E-02
   1 F= -.24617636E+03 E0= -.24617636E+03  d E =-.729086E-29  mag=    18.0000
```

Its density was then held while many empty bands were found on other meshes. ε₂ is the sum of the squared dipoles of all the vertical transitions at each energy, broadened by Gaussians of 0.1 eV, since tetrahedra need too much memory in so large a cell. This treats electrons and holes as independent, so it has no excitons, no local fields and no transitions that need a phonon. These are the optical run's main settings.

```
ENCUT = 600
NBANDS = 281
ISMEAR = 0
SIGMA = 0.1
ISPIN = 2
LDAU = True
LDAUL = -1 -1 -1 2
LDAUU = 0.0 0.0 0.0 2.2
METAGGA = R2SCAN
LUSE_VDW = True
BPARAM = 11.95
CPARAM = 0.0093
ICHARG = 11
LOPTICS = True
OMEGAMAX = 120
NEDOS = 12001
CSHIFT = 1e-06
```

#### Convergence

On the 4×4×1 mesh VASP's real part begins with the static tensor:

```
  frequency dependent      REAL DIELECTRIC FUNCTION (independent particle, no local field effects) density-density
     E(ev)        X           Y           Z
    0.000000    3.998795    3.855249    4.128984
```

On the 5×5×2 mesh VASP's real part begins with the static tensor:

```
  frequency dependent      REAL DIELECTRIC FUNCTION (independent particle, no local field effects) density-density
     E(ev)        X           Y           Z
    0.000000    3.998454    3.855158    4.129939
```

| Mesh | Distinct points | Bands | Complete to (eV) | Least direct gap (eV) | ε₁(0) along x | Along y | Along z | Mean |
| --- | --- | --- | --- | --- | --- | --- | --- | --- |
| 4×4×1 | 10 | 300 | 25.24 | 2.000 | 3.998 | 3.855 | 4.129 | 3.994 |
| 5×5×2 | 26 | 300 | 24.83 | 1.994 | 3.998 | 3.855 | 4.130 | 3.994 |

A run is complete up to its top band's lowest level, measured from the valence top. VASP rounds the number of bands up to suit its processors, so two meshes can have unlike numbers. The finer mesh is the one used from here on. As a check, the static limit was also summed directly from the dipoles at the mesh's points, as ε = 1 + (8π e²/V) Σ w r²/ΔE, where r² is the squared dipole as a mean over x, y and z, with e² = 14.400 eV Å, V = 543.43 Å³ and w each point's weight with its spins. That gives 3.994, against 3.995 from VASP. Up to 22 eV, where both runs are complete, this sum is 3.931 on the coarser mesh and 3.931 on the finer. The table shows how this sum and the oscillator strengths build up with the transitions' energy.

| Up to (eV) | ε₁(0) so far | Electrons' worth of strength |
| --- | --- | --- |
| 2 | 1.000 | 0.00 |
| 3 | 1.037 | 0.09 |
| 4 | 1.180 | 0.85 |
| 5 | 1.567 | 4.02 |
| 6 | 2.033 | 9.58 |
| 7 | 2.343 | 14.68 |
| 8 | 2.508 | 18.32 |
| 9 | 2.621 | 21.48 |
| 10 | 2.741 | 25.80 |
| 12 | 3.125 | 44.33 |
| 14 | 3.504 | 69.39 |
| 16 | 3.738 | 89.80 |
| 18 | 3.841 | 101.47 |
| 20 | 3.898 | 109.45 |
| 22 | 3.931 | 115.11 |
| 24 | 3.951 | 119.23 |
| 26 | 3.963 | 122.26 |
| 28 | 3.970 | 124.19 |
| 30 | 3.972 | 124.96 |
| all | 3.994 | 143.80 |

A complete set of bands would give about the cell's 222 electrons, so 78 are missing, all in transitions above 24.83 eV. One electron's strength at the energy ΔE adds (4π e² ħ²/mV)/ΔE² = 2.54 eV²/ΔE² to the static permittivity. So the permittivity here is too low, by at most 78 × 2.54/24.83² = 0.32, and by less as far as those transitions lie higher.

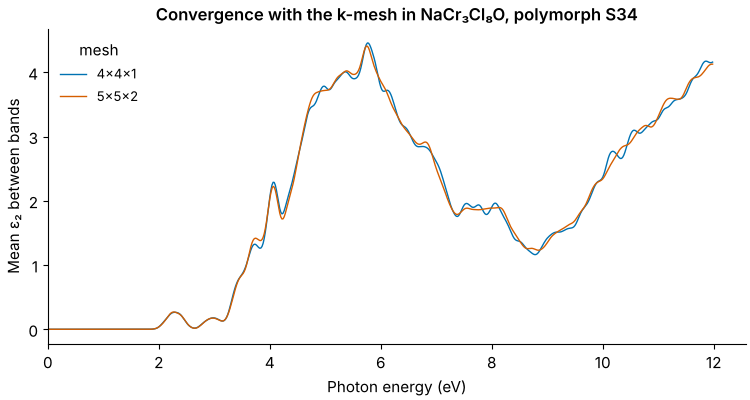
The mean ε₂ of transitions between bands on each k-mesh, as calculated, with no shift and no further smoothing.

#### The gap

The band edges were sought on the finer mesh and in a further run at the held density, at Γ and at the points where the band edges lay without a U. These are VASP's levels in eV round the gap, where the edges and the least direct gap lie.

```
 spin component 1
 k-point     2 :       0.0000    0.0000    0.5000
  band No.  band energies     occupation
    119       2.4118      1.00000
    120       2.4913      1.00000
    121       4.5441      0.00000
    122       4.5744      0.00000
 spin component 1
 k-point     3 :      -0.2500    0.2500    0.5000
  band No.  band energies     occupation
    119       2.4030      1.00000
    120       2.4621      1.00000
    121       4.4571      0.00000
    122       4.4850      0.00000
 spin component 1
 k-point     1 :      -0.2000    0.2000    0.5000
  band No.  band energies     occupation
    119       2.4061      1.00000
    120       2.4715      1.00000
    121       4.4651      0.00000
    122       4.4923      0.00000
```

So r²SCAN+rVV10+U has the valence top at (0, 0, 0.5), spin 1 and the conduction bottom at (-0.25, 0.25, 0.5), spin 1, and its gap is 4.4571 − 2.4913 = 1.966 eV. The least direct gap is 1.994 eV, at (-0.2, 0.2, 0.5), spin 1.

A semilocal functional tends to make gaps too narrow, so the levels were calculated again in the hybrid HSE06, with no U. A gap needs fewer k-points than a spectrum does. It was run at 500 eV on a 3×3×1 mesh, with the points where the band edges lay without a U added at no weight where the mesh lacks them. r²SCAN+U was run first with the same settings and no rVV10, to give the starting orbitals and a gap to compare with.

```
 spin component 1
 k-point     1 :       0.0000    0.0000    0.0000
  band No.  band energies     occupation
    119       2.4259      1.00000
    120       2.4972      1.00000
    121       4.5562      0.00000
    122       4.5770      0.00000
 k-point     2 :       0.3333    0.0000    0.0000
  band No.  band energies     occupation
    119       2.4039      1.00000
    120       2.4820      1.00000
    121       4.5104      0.00000
    122       4.5411      0.00000
 k-point     3 :       0.0000    0.3333    0.0000
  band No.  band energies     occupation
    119       2.4192      1.00000
    120       2.4796      1.00000
    121       4.5096      0.00000
    122       4.5464      0.00000
 k-point     4 :       0.3333    0.3333    0.0000
  band No.  band energies     occupation
    119       2.3973      1.00000
    120       2.4665      1.00000
    121       4.5426      0.00000
    122       4.5702      0.00000
 k-point     5 :      -0.3333    0.3333    0.0000
  band No.  band energies     occupation
    119       2.4082      1.00000
    120       2.4556      1.00000
    121       4.4775      0.00000
    122       4.5172      0.00000
 k-point     6 :       0.0000    0.0000    0.5000
  band No.  band energies     occupation
    119       2.4219      1.00000
    120       2.5008      1.00000
    121       4.5534      0.00000
    122       4.5811      0.00000
 k-point     7 :      -0.2500    0.2500    0.5000
  band No.  band energies     occupation
    119       2.4133      1.00000
    120       2.4721      1.00000
    121       4.4676      0.00000
    122       4.4953      0.00000
 spin component 2
 k-point     1 :       0.0000    0.0000    0.0000
  band No.  band energies     occupation
    101       1.2832      1.00000
    102       1.3116      1.00000
    103       5.4897      0.00000
    104       5.6799      0.00000
 k-point     2 :       0.3333    0.0000    0.0000
  band No.  band energies     occupation
    101       1.2644      1.00000
    102       1.3666      1.00000
    103       5.5708      0.00000
    104       5.6001      0.00000
 k-point     3 :       0.0000    0.3333    0.0000
  band No.  band energies     occupation
    101       1.2645      1.00000
    102       1.3520      1.00000
    103       5.5644      0.00000
    104       5.6590      0.00000
 k-point     4 :       0.3333    0.3333    0.0000
  band No.  band energies     occupation
    101       1.2317      1.00000
    102       1.3308      1.00000
    103       5.5951      0.00000
    104       5.6016      0.00000
 k-point     5 :      -0.3333    0.3333    0.0000
  band No.  band energies     occupation
    101       1.2448      1.00000
    102       1.3209      1.00000
    103       5.5714      0.00000
    104       5.6162      0.00000
 k-point     6 :       0.0000    0.0000    0.5000
  band No.  band energies     occupation
    101       1.2848      1.00000
    102       1.3309      1.00000
    103       5.4709      0.00000
    104       5.6790      0.00000
 k-point     7 :      -0.2500    0.2500    0.5000
  band No.  band energies     occupation
    101       1.2562      1.00000
    102       1.3054      1.00000
    103       5.5896      0.00000
    104       5.6032      0.00000
```

Its gap is 4.4676 − 2.5008 = 1.967 eV, and its least direct gap among these few points 1.996 eV. The hybrid then took these settings and cycles.

```
ENCUT = 500
NBANDS = 135
ISPIN = 2
GGA = PE
LHFCALC = True
HFSCREEN = 0.20787
PRECFOCK = Fast
```

```
       N       E                     dE             d eps       ncg     rms          rms(c)
DAV:   1    -0.183272785352E+03   -0.18327E+03   -0.36389E+00  5745   0.183E+01    0.286E+00
DAV:   2    -0.183306446574E+03   -0.33661E-01   -0.22342E-01  6945   0.357E+00    0.283E+00
DAV:   3    -0.183305493585E+03    0.95299E-03   -0.25678E-02  7170   0.165E+00    0.229E+00
DAV:   4    -0.183303795902E+03    0.16977E-02   -0.31686E-03  4785   0.580E-01    0.173E+00
DAV:   5    -0.183302696515E+03    0.10994E-02   -0.26444E-03  3840   0.345E-01    0.129E+00
DAV:   6    -0.183302175982E+03    0.52053E-03   -0.89696E-04  2640   0.397E-01    0.969E-01
DAV:   7    -0.183301934305E+03    0.24168E-03   -0.80227E-04  2550   0.328E-01
   1 F= -.18330193E+03 E0= -.18330193E+03  d E =-.293623E-62  mag=    18.0000
```

These are its levels at every point that was run.

```
 spin component 1
 k-point     1 :       0.0000    0.0000    0.0000
  band No.  band energies     occupation
    119       1.6645      1.00000
    120       1.7470      1.00000
    121       4.8326      0.00000
    122       4.8564      0.00000
 k-point     2 :       0.3333    0.0000    0.0000
  band No.  band energies     occupation
    119       1.6387      1.00000
    120       1.7249      1.00000
    121       4.7873      0.00000
    122       4.8159      0.00000
 k-point     3 :       0.0000    0.3333    0.0000
  band No.  band energies     occupation
    119       1.6553      1.00000
    120       1.7239      1.00000
    121       4.7885      0.00000
    122       4.8192      0.00000
 k-point     4 :       0.3333    0.3333    0.0000
  band No.  band energies     occupation
    119       1.6316      1.00000
    120       1.7099      1.00000
    121       4.8125      0.00000
    122       4.8421      0.00000
 k-point     5 :      -0.3333    0.3333    0.0000
  band No.  band energies     occupation
    119       1.6416      1.00000
    120       1.6975      1.00000
    121       4.7394      0.00000
    122       4.7893      0.00000
 k-point     6 :       0.0000    0.0000    0.5000
  band No.  band energies     occupation
    119       1.6586      1.00000
    120       1.7525      1.00000
    121       4.8300      0.00000
    122       4.8676      0.00000
 k-point     7 :      -0.2500    0.2500    0.5000
  band No.  band energies     occupation
    119       1.6477      1.00000
    120       1.7164      1.00000
    121       4.7275      0.00000
    122       4.7705      0.00000
 spin component 2
 k-point     1 :       0.0000    0.0000    0.0000
  band No.  band energies     occupation
    101       0.5423      1.00000
    102       0.5920      1.00000
    103       5.6562      0.00000
    104       5.8264      0.00000
 k-point     2 :       0.3333    0.0000    0.0000
  band No.  band energies     occupation
    101       0.5579      1.00000
    102       0.6490      1.00000
    103       5.7267      0.00000
    104       5.7507      0.00000
 k-point     3 :       0.0000    0.3333    0.0000
  band No.  band energies     occupation
    101       0.5248      1.00000
    102       0.6448      1.00000
    103       5.7325      0.00000
    104       5.8116      0.00000
 k-point     4 :       0.3333    0.3333    0.0000
  band No.  band energies     occupation
    101       0.5055      1.00000
    102       0.6058      1.00000
    103       5.7450      0.00000
    104       5.7561      0.00000
 k-point     5 :      -0.3333    0.3333    0.0000
  band No.  band energies     occupation
    101       0.5220      1.00000
    102       0.5997      1.00000
    103       5.7157      0.00000
    104       5.7700      0.00000
 k-point     6 :       0.0000    0.0000    0.5000
  band No.  band energies     occupation
    101       0.5514      1.00000
    102       0.6192      1.00000
    103       5.6345      0.00000
    104       5.8256      0.00000
 k-point     7 :      -0.2500    0.2500    0.5000
  band No.  band energies     occupation
    101       0.5259      1.00000
    102       0.5753      1.00000
    103       5.7332      0.00000
    104       5.7606      0.00000
```

The valence top lies at (0, 0, 0.5) in spin 1 and the conduction bottom at (-0.25, 0.25, 0.5) in spin 1, so the gap is 4.7275 − 1.7525 = 2.975 eV. Among these points the least direct gap is 3.011 eV, at (-0.25, 0.25, 0.5). At the same settings the hybrid thus changes the gap by +1.008 eV. Those settings, with no rVV10, a lower cutoff and fewer points, take the gap from r²SCAN+rVV10+U's 1.966 to 1.967 eV, which no error bar here covers. Against the gap of the spectrum's own bands, HSE06's lies 2.9750 − 1.9658 = 1.0092 eV higher. Moving all their empty levels up by that puts their least direct gap at 1.994 + 1.009 = 3.00 eV.

These are the gaps within each spin, from the levels of those two runs.

| Spin | r²SCAN+U (eV) | HSE06 (eV) | Change |
| --- | --- | --- | --- |
| 1 | 1.967 | 2.975 | +1.008 |
| 2 | 4.104 | 4.986 | +0.882 |

For an error bar both were run again on a 2×2×1 mesh. First r²SCAN+U, then HSE06:

```
 spin component 1
 k-point     5 :       0.0000    0.0000    0.5000
  band No.  band energies     occupation
    119       2.4215      1.00000
    120       2.5004      1.00000
    121       4.5518      0.00000
    122       4.5800      0.00000
 spin component 1
 k-point     6 :      -0.2500    0.2500    0.5000
  band No.  band energies     occupation
    119       2.4129      1.00000
    120       2.4717      1.00000
    121       4.4664      0.00000
    122       4.4939      0.00000
```

```
 spin component 1
 k-point     5 :       0.0000    0.0000    0.5000
  band No.  band energies     occupation
    119       1.6579      1.00000
    120       1.7518      1.00000
    121       4.8290      0.00000
    122       4.8665      0.00000
 spin component 1
 k-point     6 :      -0.2500    0.2500    0.5000
  band No.  band energies     occupation
    119       1.6482      1.00000
    120       1.7171      1.00000
    121       4.7257      0.00000
    122       4.7689      0.00000
```

Here the gaps are 4.4664 − 2.5004 = 1.966 eV and 4.7257 − 1.7518 = 2.974 eV, so the hybrid's change is +1.008 eV. HSE06's gaps on the two meshes differ by |2.9750 − 2.9739| = 0.0011 eV.

Spin–orbit coupling was left out, since without a U no p, d or f shell of arsenic or a heavier element makes up 5% of either band edge.

#### Which transitions are allowed

A transition's oscillator strength along an axis is f = ΔE |r|² / (ħ²/2m), with r the dipole between its two states, read from VASP's file WAVEDER. It is added up over degenerate levels, for one spin. ħ²/2m is 3.810 eV Å². Here and below, physical constants are CODATA's. V1 is the highest filled band and C1 the lowest empty one. Here a transition counts as allowed if f reaches 0.05 along some axis, as forbidden if it stays under 0.001, and as weak in between. These are the lowest at the points of the further run, among those from at most the 11 highest filled bands to at most the 7 lowest empty ones, with r²SCAN+rVV10+U's own energies.

At (-0.2, 0.2, 0.5):

| ΔE (eV) | Spin | From | To | r² along x, y, z (Å²) | f along x | f along y | f along z | Kind |
| --- | --- | --- | --- | --- | --- | --- | --- | --- |
| 1.994 | 1 | V1 (O p 53% and Cr d 42%) | C1 (Cr d 82% and Cl p 16%) | 0.0014, 0.0000, 0.0045 | 0.0007 | 0.0000 | 0.0023 | weak |
| 2.021 | 1 | V1 (O p 53% and Cr d 42%) | C2 (Cr d 84% and Cl p 14%) | 0.0048, 0.0013, 0.0008 | 0.0025 | 0.0007 | 0.0004 | weak |
| 2.059 | 1 | V2 (O p 53% and Cr d 43%) | C1 (Cr d 82% and Cl p 16%) | 0.0049, 0.0012, 0.0013 | 0.0027 | 0.0006 | 0.0007 | weak |
| 2.086 | 1 | V2 (O p 53% and Cr d 43%) | C2 (Cr d 84% and Cl p 14%) | 0.0006, 0.0013, 0.0013 | 0.0003 | 0.0007 | 0.0007 | forbidden |
| 2.182 | 1 | V1 (O p 53% and Cr d 42%) | C3 (Cr d 82% and Cl p 17%) | 0.0004, 0.0011, 0.0003 | 0.0003 | 0.0006 | 0.0001 | forbidden |
| 2.204 | 1 | V1 (O p 53% and Cr d 42%) | C4 (Cr d 81% and Cl p 17%) | 0.0281, 0.0036, 0.0083 | 0.0162 | 0.0021 | 0.0048 | weak |
| 2.216 | 1 | V1 (O p 53% and Cr d 42%) | C5 (Cr d 84% and Cl p 14%) | 0.0017, 0.0039, 0.0002 | 0.0010 | 0.0023 | 0.0001 | weak |
| 2.247 | 1 | V2 (O p 53% and Cr d 43%) | C3 (Cr d 82% and Cl p 17%) | 0.0140, 0.0000, 0.0061 | 0.0083 | 0.0000 | 0.0036 | weak |
| 2.259 | 1 | V1 (O p 53% and Cr d 42%) | C6 (Cr d 82% and Cl p 17%) | 0.0001, 0.0013, 0.0019 | 0.0001 | 0.0008 | 0.0011 | weak |
| 2.269 | 1 | V2 (O p 53% and Cr d 43%) | C4 (Cr d 81% and Cl p 17%) | 0.0010, 0.0005, 0.0091 | 0.0006 | 0.0003 | 0.0054 | weak |
| 2.281 | 1 | V2 (O p 53% and Cr d 43%) | C5 (Cr d 84% and Cl p 14%) | 0.0006, 0.0010, 0.0043 | 0.0004 | 0.0006 | 0.0026 | weak |
| 2.324 | 1 | V2 (O p 53% and Cr d 43%) | C6 (Cr d 82% and Cl p 17%) | 0.0036, 0.0011, 0.0005 | 0.0022 | 0.0007 | 0.0003 | weak |

At (0, 0, 0.5):

| ΔE (eV) | Spin | From | To | r² along x, y, z (Å²) | f along x | f along y | f along z | Kind |
| --- | --- | --- | --- | --- | --- | --- | --- | --- |
| 2.053 | 1 | V1 (O p 52% and Cr d 42%) | C1 (Cr d 82% and Cl p 16%) | 0.0000, 0.0000, 0.0000 | 0.0000 | 0.0000 | 0.0000 | forbidden |
| 2.083 | 1 | V1 (O p 52% and Cr d 42%) | C2 (Cr d 83% and Cl p 16%) | 0.0000, 0.0000, 0.0005 | 0.0000 | 0.0000 | 0.0003 | forbidden |
| 2.095 | 1 | V1 (O p 52% and Cr d 42%) | C3 (Cr d 81% and Cl p 18%) | 0.0001, 0.0003, 0.0058 | 0.0001 | 0.0001 | 0.0032 | weak |
| 2.132 | 1 | V2 (O p 53% and Cr d 42%) | C1 (Cr d 82% and Cl p 16%) | 0.0148, 0.0001, 0.0136 | 0.0083 | 0.0000 | 0.0076 | weak |
| 2.163 | 1 | V2 (O p 53% and Cr d 42%) | C2 (Cr d 83% and Cl p 16%) | 0.0030, 0.0001, 0.0010 | 0.0017 | 0.0001 | 0.0006 | weak |
| 2.171 | 1 | V1 (O p 52% and Cr d 42%) | C4 (Cr d 85% and Cl p 14%) | 0.0028, 0.0055, 0.0006 | 0.0016 | 0.0032 | 0.0003 | weak |
| 2.174 | 1 | V2 (O p 53% and Cr d 42%) | C3 (Cr d 81% and Cl p 18%) | 0.0002, 0.0000, 0.0001 | 0.0001 | 0.0000 | 0.0001 | forbidden |
| 2.180 | 1 | V1 (O p 52% and Cr d 42%) | C5 (Cr d 85% and Cl p 14%) | 0.0005, 0.0009, 0.0001 | 0.0003 | 0.0005 | 0.0001 | forbidden |
| 2.250 | 1 | V1 (O p 52% and Cr d 42%) | C6 (Cr d 79% and Cl p 19%) | 0.0305, 0.0012, 0.0075 | 0.0180 | 0.0007 | 0.0044 | weak |
| 2.251 | 1 | V2 (O p 53% and Cr d 42%) | C4 (Cr d 85% and Cl p 14%) | 0.0001, 0.0000, 0.0002 | 0.0001 | 0.0000 | 0.0001 | forbidden |
| 2.259 | 1 | V2 (O p 53% and Cr d 42%) | C5 (Cr d 85% and Cl p 14%) | 0.0008, 0.0000, 0.0014 | 0.0005 | 0.0000 | 0.0008 | forbidden |
| 2.330 | 1 | V2 (O p 53% and Cr d 42%) | C6 (Cr d 79% and Cl p 19%) | 0.0000, 0.0000, 0.0000 | 0.0000 | 0.0000 | 0.0000 | forbidden |

At (-0.25, 0.25, 0.5):

| ΔE (eV) | Spin | From | To | r² along x, y, z (Å²) | f along x | f along y | f along z | Kind |
| --- | --- | --- | --- | --- | --- | --- | --- | --- |
| 1.995 | 1 | V1 (O p 53% and Cr d 42%) | C1 (Cr d 82% and Cl p 16%) | 0.0007, 0.0006, 0.0043 | 0.0003 | 0.0003 | 0.0023 | weak |
| 2.023 | 1 | V1 (O p 53% and Cr d 42%) | C2 (Cr d 84% and Cl p 14%) | 0.0064, 0.0005, 0.0009 | 0.0034 | 0.0003 | 0.0005 | weak |
| 2.054 | 1 | V2 (O p 53% and Cr d 43%) | C1 (Cr d 82% and Cl p 16%) | 0.0047, 0.0008, 0.0016 | 0.0026 | 0.0004 | 0.0009 | weak |
| 2.082 | 1 | V2 (O p 53% and Cr d 43%) | C2 (Cr d 84% and Cl p 14%) | 0.0015, 0.0017, 0.0012 | 0.0008 | 0.0009 | 0.0006 | forbidden |
| 2.176 | 1 | V1 (O p 53% and Cr d 42%) | C3 (Cr d 81% and Cl p 17%) | 0.0194, 0.0027, 0.0112 | 0.0111 | 0.0016 | 0.0064 | weak |
| 2.215 | 1 | V1 (O p 53% and Cr d 42%) | C4 (Cr d 82% and Cl p 17%) | 0.0076, 0.0006, 0.0004 | 0.0044 | 0.0003 | 0.0002 | weak |
| 2.235 | 1 | V2 (O p 53% and Cr d 43%) | C3 (Cr d 81% and Cl p 17%) | 0.0016, 0.0000, 0.0059 | 0.0009 | 0.0000 | 0.0034 | weak |
| 2.237 | 1 | V1 (O p 53% and Cr d 42%) | C5 (Cr d 85% and Cl p 13%) | 0.0001, 0.0076, 0.0007 | 0.0001 | 0.0045 | 0.0004 | weak |
| 2.274 | 1 | V2 (O p 53% and Cr d 43%) | C4 (Cr d 82% and Cl p 17%) | 0.0113, 0.0001, 0.0170 | 0.0067 | 0.0000 | 0.0101 | weak |
| 2.286 | 1 | V1 (O p 53% and Cr d 42%) | C6 (Cr d 82% and Cl p 17%) | 0.0017, 0.0004, 0.0011 | 0.0010 | 0.0003 | 0.0007 | weak |
| 2.296 | 1 | V2 (O p 53% and Cr d 43%) | C5 (Cr d 85% and Cl p 13%) | 0.0019, 0.0019, 0.0031 | 0.0011 | 0.0011 | 0.0019 | weak |
| 2.334 | 1 | V1 (O p 53% and Cr d 42%) | C7 (Cr d 84% and Cl p 13%) | 0.0139, 0.0223, 0.0008 | 0.0085 | 0.0136 | 0.0005 | weak |

At Γ:

| ΔE (eV) | Spin | From | To | r² along x, y, z (Å²) | f along x | f along y | f along z | Kind |
| --- | --- | --- | --- | --- | --- | --- | --- | --- |
| 2.059 | 1 | V1 (O p 53% and Cr d 42%) | C1 (Cr d 82% and Cl p 16%) | 0.0125, 0.0001, 0.0098 | 0.0067 | 0.0001 | 0.0053 | weak |
| 2.082 | 1 | V1 (O p 53% and Cr d 42%) | C2 (Cr d 83% and Cl p 15%) | 0.0023, 0.0000, 0.0013 | 0.0013 | 0.0000 | 0.0007 | weak |
| 2.091 | 1 | V1 (O p 53% and Cr d 42%) | C3 (Cr d 81% and Cl p 18%) | 0.0001, 0.0000, 0.0000 | 0.0001 | 0.0000 | 0.0000 | forbidden |
| 2.131 | 1 | V2 (O p 53% and Cr d 42%) | C1 (Cr d 82% and Cl p 16%) | 0.0001, 0.0000, 0.0001 | 0.0001 | 0.0000 | 0.0000 | forbidden |
| 2.154 | 1 | V2 (O p 53% and Cr d 42%) | C2 (Cr d 83% and Cl p 15%) | 0.0001, 0.0002, 0.0014 | 0.0000 | 0.0001 | 0.0008 | forbidden |
| 2.162 | 1 | V2 (O p 53% and Cr d 42%) | C3 (Cr d 81% and Cl p 18%) | 0.0018, 0.0015, 0.0127 | 0.0010 | 0.0008 | 0.0072 | weak |
| 2.172 | 1 | V1 (O p 53% and Cr d 42%) | C4 (Cr d 85% and Cl p 14%) | 0.0002, 0.0057, 0.0007 | 0.0001 | 0.0032 | 0.0004 | weak |
| 2.186 | 1 | V1 (O p 53% and Cr d 42%) | C5 (Cr d 84% and Cl p 14%) | 0.0000, 0.0002, 0.0000 | 0.0000 | 0.0001 | 0.0000 | forbidden |
| 2.244 | 1 | V2 (O p 53% and Cr d 42%) | C4 (Cr d 85% and Cl p 14%) | 0.0003, 0.0000, 0.0000 | 0.0002 | 0.0000 | 0.0000 | forbidden |
| 2.258 | 1 | V2 (O p 53% and Cr d 42%) | C5 (Cr d 84% and Cl p 14%) | 0.0118, 0.0002, 0.0035 | 0.0070 | 0.0001 | 0.0021 | weak |
| 2.259 | 1 | V1 (O p 53% and Cr d 42%) | C6 (Cr d 79% and Cl p 20%) | 0.0001, 0.0000, 0.0000 | 0.0001 | 0.0000 | 0.0000 | forbidden |
| 2.331 | 1 | V2 (O p 53% and Cr d 42%) | C6 (Cr d 79% and Cl p 20%) | 0.0230, 0.0000, 0.0051 | 0.0141 | 0.0000 | 0.0032 | weak |

The lowest transition, at (-0.2, 0.2, 0.5), goes from O p 53% and Cr d 42% to Cr d 82% and Cl p 16%. It is weak, with f = 0.002 along z. None of the transitions listed is allowed.

#### The spectrum

These are rows of VASP's imaginary part, every 0.1 eV and then every 0.5, on the 5×5×2 mesh, from just under the gap, before any shift.

```
  frequency dependent IMAGINARY DIELECTRIC FUNCTION (independent particle, no local field effects) density-density
     E(ev)      X         Y         Z
    1.700000    0.000000    0.000000    0.000001
    1.800000    0.000094    0.000028    0.000129
    1.900000    0.004321    0.001150    0.005502
    2.000000    0.047166    0.010420    0.049811
    2.100000    0.191407    0.042789    0.132573
    2.200000    0.382397    0.145128    0.184769
    2.300000    0.389108    0.239893    0.163604
    2.400000    0.311025    0.257185    0.086806
    2.500000    0.166416    0.111400    0.031458
    2.600000    0.047157    0.016413    0.010652
    2.700000    0.020372    0.020071    0.043663
    2.800000    0.077620    0.085901    0.126436
    2.900000    0.160603    0.170185    0.147813
    3.000000    0.172042    0.197636    0.145937
    3.100000    0.153630    0.155120    0.103025
    3.200000    0.177524    0.153194    0.135503
    3.300000    0.423778    0.296665    0.400117
    3.400000    0.808008    0.572836    0.676220
    3.500000    0.977804    0.797856    0.760415
    3.600000    1.176150    1.087525    0.950831
    3.700000    1.461382    1.394566    1.298219
    3.800000    1.387947    1.197691    1.572029
    3.900000    1.412591    1.028631    1.997278
    4.000000    1.447397    1.006425    3.557339
    4.100000    1.429410    0.924603    4.144789
    4.200000    1.505382    0.955994    2.838380
    4.300000    1.877881    1.182986    2.584777
    4.400000    2.200925    1.572792    2.816709
    4.500000    2.491575    1.964636    3.370274
    4.600000    2.943947    2.463217    3.803674
    4.700000    3.611359    3.038685    3.686221
    4.800000    3.981075    3.160252    3.817425
    4.900000    3.977246    2.963897    4.152869
    5.000000    4.003572    2.801230    4.355412
    5.100000    3.740965    3.027552    4.520585
    5.200000    3.697441    3.339032    4.635847
    5.300000    3.896873    3.595410    4.437232
    5.400000    4.147145    3.817177    4.084498
    5.500000    4.037963    3.664817    4.193796
    5.600000    3.995544    3.781990    4.321979
    5.700000    4.109209    4.349910    4.505199
    5.800000    4.218707    4.230584    4.549225
    5.900000    4.102973    3.800878    4.259909
    6.000000    3.906209    3.541527    4.138693
    6.100000    3.706858    3.398313    3.998458
    6.200000    3.467998    3.388500    3.616848
    6.300000    3.363242    3.249942    3.350768
    6.400000    3.259043    3.125002    3.104078
    6.500000    3.123473    3.133897    2.905764
    6.600000    2.958773    3.156974    2.721147
    6.700000    2.857069    3.086881    2.692827
    6.800000    2.874980    3.060280    2.801400
    6.900000    2.694996    2.950289    2.700892
    7.000000    2.363486    2.727085    2.410742
    7.100000    2.210699    2.571615    2.042114
    7.200000    2.118850    2.296545    1.689261
    7.300000    1.911393    2.044357    1.581406
    7.400000    1.885185    1.994564    1.497301
    7.500000    2.015693    2.075011    1.508741
    7.600000    1.981730    2.129150    1.517482
    7.700000    1.906376    2.224334    1.451075
    7.800000    1.888919    2.166361    1.527503
    7.900000    1.872348    2.079838    1.701756
    8.000000    1.845519    2.061556    1.739150
    8.100000    1.859724    2.100830    1.722853
    8.200000    1.862829    2.012181    1.712641
    8.300000    1.677427    1.730288    1.585343
    8.400000    1.469895    1.595123    1.474328
    8.500000    1.371403    1.443939    1.327686
    8.600000    1.374523    1.277260    1.152505
    8.700000    1.350203    1.288662    1.148235
    8.800000    1.181125    1.306321    1.226435
    8.900000    1.162227    1.359254    1.219013
    9.000000    1.360748    1.424476    1.240902
    9.100000    1.544299    1.504084    1.349046
    9.200000    1.561419    1.580367    1.435156
    9.300000    1.568781    1.650312    1.506176
    9.400000    1.608044    1.639630    1.639828
    9.500000    1.711504    1.594144    1.774165
    9.600000    1.851437    1.719831    1.893126
    9.700000    1.973312    1.854163    2.021302
    9.800000    2.243283    2.085630    2.138623
    9.900000    2.350746    2.267562    2.244047
   10.000000    2.394363    2.366035    2.282213
   10.100000    2.591237    2.498620    2.395789
   10.200000    2.768416    2.592145    2.583642
   10.300000    2.911123    2.649293    2.771613
   10.400000    2.926037    2.841206    2.809319
   10.500000    2.901668    3.082364    2.768158
   10.600000    3.023262    3.247307    2.855251
   10.700000    3.152255    3.305958    2.930584
   10.800000    3.185262    3.267852    3.052320
   10.900000    3.191990    3.216556    3.058688
   11.000000    3.357309    3.440578    3.145784
   11.100000    3.500215    3.652412    3.364872
   11.200000    3.594027    3.693157    3.481112
   11.300000    3.669469    3.738500    3.353992
   11.400000    3.729731    3.631878    3.410722
   11.500000    3.784136    3.755181    3.683246
   11.600000    3.869947    3.927749    3.863221
   11.700000    3.786608    4.026981    3.948165
   11.800000    3.898232    4.124654    3.925896
   11.900000    4.126182    4.193110    3.959175
   12.000000    4.194194    4.152619    4.031092
   12.500000    4.103622    3.919717    4.255046
   13.000000    3.656569    3.659843    4.364575
   13.500000    3.602744    3.544081    3.682396
   14.000000    3.397485    3.538105    3.489824
   14.500000    2.938615    3.155570    3.142098
   15.000000    2.724395    2.794861    2.799249
   15.500000    2.309491    2.304064    2.361116
   16.000000    1.900555    1.847108    1.885097
   16.500000    1.582861    1.524489    1.588838
   17.000000    1.292527    1.321747    1.347051
   17.500000    1.162335    1.152559    1.194053
   18.000000    0.999712    1.062392    1.006841
   18.500000    0.919563    0.979922    0.877897
   19.000000    0.829126    0.868669    0.809133
   19.500000    0.734901    0.775463    0.755626
   20.000000    0.619100    0.647046    0.677098
   20.500000    0.591938    0.588949    0.581019
   21.000000    0.533072    0.531741    0.540485
   21.500000    0.474796    0.504694    0.468593
   22.000000    0.442622    0.440957    0.413549
   22.500000    0.408583    0.409794    0.388814
   23.000000    0.342158    0.370588    0.349854
   23.500000    0.326839    0.308418    0.292508
```

Every transition under 30 eV was moved up by the 1.009 eV that brings the gap to HSE06's, with its dipole kept, and ε₁ was found again. That takes the mean static permittivity from 3.99 to 3.64, with principal values from 3.52 to 3.75.

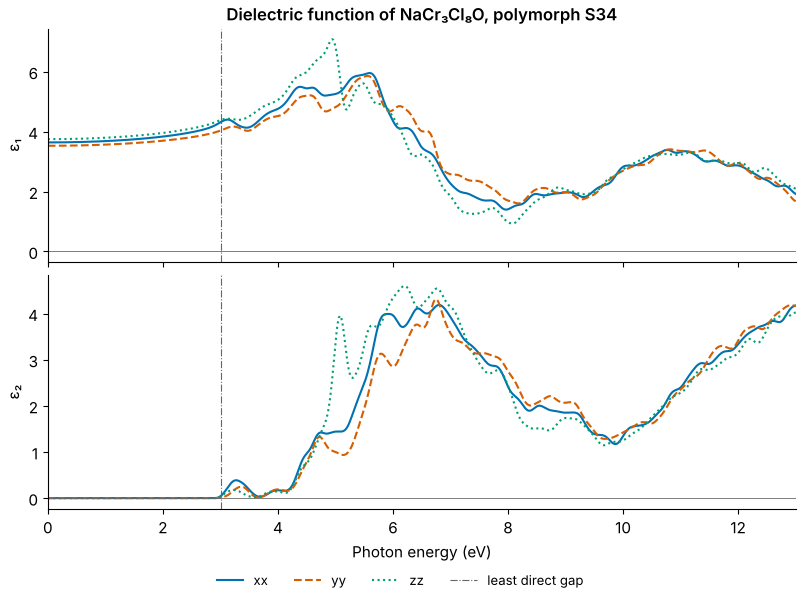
The real (top) and imaginary (bottom) diagonal parts of the dielectric tensor from independent transitions in r²SCAN+rVV10+U, moved up by 1.01 eV to HSE06's gap, smoothed by 0.05 eV.

The table gives the tensor that results, in the axes above, each value as a mean over 0.02 eV. The complex index is n + ik = √ε, the absorption coefficient is α = 4πk/λ, and the reflectance face on is |(√ε − 1)/(√ε + 1)|². In the table n, k and α are those of the mean of the tensor's diagonal, and R is the mean over its three principal polarisations.

| Energy (eV) | ε₁ xx | ε₁ yy | ε₁ zz | ε₁ xy | ε₁ xz | ε₁ yz | ε₂ xx | ε₂ yy | ε₂ zz | ε₂ xy | ε₂ xz | ε₂ yz | n | k | α (1/µm) | R (%) |
| --- | --- | --- | --- | --- | --- | --- | --- | --- | --- | --- | --- | --- | --- | --- | --- | --- |
| 0.0 | 3.64 | 3.53 | 3.75 | 0.04 | 0.01 | 0.00 | 0.00 | 0.00 | 0.00 | 0.00 | 0.00 | 0.00 | 1.907 | 0.000 | 0.00 | 9.7 |
| 0.5 | 3.65 | 3.54 | 3.76 | 0.04 | 0.01 | 0.00 | 0.00 | 0.00 | 0.00 | 0.00 | 0.00 | 0.00 | 1.910 | 0.000 | 0.00 | 9.8 |
| 1.0 | 3.68 | 3.57 | 3.79 | 0.04 | 0.01 | 0.00 | 0.00 | 0.00 | 0.00 | 0.00 | 0.00 | 0.00 | 1.919 | 0.000 | 0.00 | 9.9 |
| 1.5 | 3.74 | 3.62 | 3.86 | 0.04 | 0.00 | 0.00 | 0.00 | 0.00 | 0.00 | 0.00 | 0.00 | 0.00 | 1.934 | 0.000 | 0.00 | 10.1 |
| 2.0 | 3.83 | 3.70 | 3.95 | 0.05 | 0.00 | 0.00 | 0.00 | 0.00 | 0.00 | 0.00 | 0.00 | 0.00 | 1.956 | 0.000 | 0.00 | 10.5 |
| 2.1 | 3.86 | 3.71 | 3.98 | 0.05 | 0.00 | 0.00 | 0.00 | 0.00 | 0.00 | 0.00 | 0.00 | 0.00 | 1.962 | 0.000 | 0.00 | 10.5 |
| 2.2 | 3.88 | 3.74 | 4.01 | 0.05 | 0.00 | 0.00 | 0.00 | 0.00 | 0.00 | 0.00 | 0.00 | 0.00 | 1.969 | 0.000 | 0.00 | 10.6 |
| 2.3 | 3.91 | 3.76 | 4.04 | 0.06 | 0.00 | 0.00 | 0.00 | 0.00 | 0.00 | 0.00 | 0.00 | 0.00 | 1.975 | 0.000 | 0.00 | 10.7 |
| 2.4 | 3.94 | 3.79 | 4.07 | 0.06 | 0.00 | 0.00 | 0.00 | 0.00 | 0.00 | 0.00 | 0.00 | 0.00 | 1.983 | 0.000 | 0.00 | 10.9 |
| 2.5 | 3.98 | 3.81 | 4.10 | 0.06 | 0.00 | 0.00 | 0.00 | 0.00 | 0.00 | 0.00 | 0.00 | 0.00 | 1.991 | 0.000 | 0.00 | 11.0 |
| 2.6 | 4.02 | 3.84 | 4.14 | 0.07 | -0.01 | 0.00 | 0.00 | 0.00 | 0.00 | 0.00 | 0.00 | 0.00 | 2.000 | 0.000 | 0.00 | 11.1 |
| 2.7 | 4.06 | 3.88 | 4.19 | 0.07 | -0.01 | -0.01 | 0.00 | 0.00 | 0.00 | 0.00 | 0.00 | 0.00 | 2.011 | 0.000 | 0.00 | 11.3 |
| 2.8 | 4.12 | 3.92 | 4.24 | 0.08 | -0.02 | -0.01 | 0.00 | 0.00 | 0.00 | 0.00 | 0.00 | 0.00 | 2.023 | 0.000 | 0.00 | 11.4 |
| 2.9 | 4.20 | 3.97 | 4.31 | 0.09 | -0.03 | -0.01 | 0.00 | 0.00 | 0.00 | 0.00 | 0.00 | 0.00 | 2.039 | 0.000 | 0.00 | 11.7 |
| 3.0 | 4.31 | 4.03 | 4.39 | 0.12 | -0.06 | -0.02 | 0.00 | 0.00 | 0.00 | 0.00 | 0.00 | 0.00 | 2.060 | 0.000 | 0.00 | 12.0 |
| 3.1 | 4.41 | 4.11 | 4.43 | 0.15 | -0.07 | -0.01 | 0.17 | 0.04 | 0.12 | 0.03 | -0.09 | -0.02 | 2.078 | 0.027 | 0.85 | 12.3 |
| 3.2 | 4.37 | 4.18 | 4.42 | 0.17 | 0.01 | -0.01 | 0.37 | 0.13 | 0.18 | 0.11 | -0.16 | -0.01 | 2.080 | 0.054 | 1.76 | 12.3 |
| 3.3 | 4.21 | 4.15 | 4.38 | 0.11 | 0.10 | -0.02 | 0.39 | 0.23 | 0.17 | 0.20 | -0.12 | -0.02 | 2.062 | 0.065 | 2.16 | 12.1 |
| 3.4 | 4.14 | 4.06 | 4.41 | -0.02 | 0.13 | 0.01 | 0.32 | 0.26 | 0.09 | 0.22 | -0.05 | -0.04 | 2.050 | 0.055 | 1.88 | 11.9 |
| 3.5 | 4.13 | 4.01 | 4.50 | -0.11 | 0.11 | 0.02 | 0.18 | 0.13 | 0.03 | 0.11 | 0.01 | 0.00 | 2.053 | 0.028 | 1.00 | 11.9 |
| 3.6 | 4.24 | 4.13 | 4.63 | -0.08 | 0.07 | -0.01 | 0.06 | 0.02 | 0.01 | 0.02 | 0.01 | 0.00 | 2.083 | 0.007 | 0.26 | 12.3 |
| 3.7 | 4.42 | 4.29 | 4.79 | -0.05 | 0.07 | -0.03 | 0.02 | 0.02 | 0.04 | -0.01 | 0.01 | -0.01 | 2.121 | 0.006 | 0.22 | 12.9 |
| 3.8 | 4.59 | 4.42 | 4.89 | -0.01 | 0.06 | -0.02 | 0.07 | 0.08 | 0.12 | -0.03 | 0.03 | -0.05 | 2.152 | 0.021 | 0.80 | 13.4 |
| 3.9 | 4.69 | 4.49 | 4.95 | 0.01 | 0.05 | 0.03 | 0.15 | 0.16 | 0.15 | 0.00 | 0.01 | -0.07 | 2.170 | 0.036 | 1.41 | 13.6 |
| 4.0 | 4.75 | 4.51 | 5.05 | 0.00 | 0.07 | 0.06 | 0.17 | 0.20 | 0.15 | -0.02 | 0.01 | -0.04 | 2.185 | 0.040 | 1.60 | 13.8 |
| 4.1 | 4.88 | 4.59 | 5.21 | 0.03 | 0.07 | 0.05 | 0.16 | 0.16 | 0.11 | -0.03 | 0.02 | -0.01 | 2.212 | 0.032 | 1.33 | 14.2 |
| 4.2 | 5.13 | 4.78 | 5.51 | 0.04 | 0.08 | 0.03 | 0.17 | 0.15 | 0.13 | -0.02 | 0.03 | -0.02 | 2.268 | 0.033 | 1.40 | 15.0 |
| 4.3 | 5.44 | 5.02 | 5.81 | 0.07 | 0.06 | 0.07 | 0.40 | 0.28 | 0.37 | -0.05 | 0.05 | -0.05 | 2.330 | 0.075 | 3.25 | 16.0 |
| 4.4 | 5.52 | 5.18 | 5.89 | 0.12 | 0.08 | 0.13 | 0.78 | 0.54 | 0.65 | 0.03 | 0.05 | 0.02 | 2.356 | 0.140 | 6.23 | 16.4 |
| 4.5 | 5.41 | 5.19 | 5.97 | -0.01 | 0.08 | 0.07 | 0.97 | 0.78 | 0.75 | 0.11 | 0.09 | 0.09 | 2.357 | 0.177 | 8.09 | 16.6 |
| 4.6 | 5.50 | 5.24 | 6.23 | -0.15 | 0.05 | 0.02 | 1.14 | 1.05 | 0.92 | -0.10 | 0.14 | 0.06 | 2.388 | 0.217 | 10.11 | 17.1 |
| 4.7 | 5.34 | 4.97 | 6.43 | 0.11 | -0.04 | 0.06 | 1.44 | 1.38 | 1.27 | -0.34 | 0.17 | 0.03 | 2.380 | 0.287 | 13.68 | 17.3 |
| 4.8 | 5.18 | 4.64 | 6.55 | 0.39 | -0.13 | 0.08 | 1.40 | 1.23 | 1.56 | -0.15 | 0.11 | 0.11 | 2.354 | 0.297 | 14.43 | 16.8 |
| 4.9 | 5.23 | 4.71 | 7.02 | 0.35 | -0.16 | -0.01 | 1.41 | 1.03 | 1.94 | 0.07 | 0.00 | 0.16 | 2.398 | 0.305 | 15.13 | 17.4 |
| 5.0 | 5.24 | 4.81 | 7.10 | 0.25 | -0.11 | -0.08 | 1.45 | 1.01 | 3.46 | 0.11 | -0.15 | 0.12 | 2.426 | 0.407 | 20.61 | 18.3 |
| 5.1 | 5.33 | 4.95 | 5.31 | 0.26 | 0.14 | -0.08 | 1.44 | 0.93 | 4.19 | 0.11 | -0.15 | 0.07 | 2.327 | 0.470 | 24.28 | 18.0 |
| 5.2 | 5.60 | 5.24 | 4.55 | 0.27 | 0.17 | -0.09 | 1.49 | 0.94 | 2.89 | 0.16 | 0.09 | 0.08 | 2.297 | 0.386 | 20.36 | 17.0 |
| 5.3 | 5.83 | 5.57 | 5.24 | 0.26 | -0.02 | -0.14 | 1.83 | 1.15 | 2.54 | 0.19 | 0.16 | 0.07 | 2.386 | 0.385 | 20.71 | 18.0 |
| 5.4 | 5.87 | 5.77 | 5.50 | 0.27 | -0.08 | -0.21 | 2.17 | 1.54 | 2.79 | 0.26 | 0.04 | 0.01 | 2.432 | 0.445 | 24.38 | 18.9 |
| 5.5 | 5.90 | 5.84 | 5.68 | 0.23 | -0.03 | -0.20 | 2.48 | 1.93 | 3.31 | 0.33 | 0.00 | -0.11 | 2.466 | 0.522 | 29.08 | 19.8 |
| 5.6 | 5.99 | 5.88 | 5.22 | 0.24 | -0.07 | -0.15 | 2.89 | 2.40 | 3.79 | 0.39 | 0.02 | -0.20 | 2.464 | 0.614 | 34.87 | 20.5 |
| 5.7 | 5.82 | 5.58 | 4.89 | 0.14 | -0.10 | -0.01 | 3.54 | 3.00 | 3.69 | 0.60 | -0.12 | -0.30 | 2.434 | 0.701 | 40.48 | 20.8 |
| 5.8 | 5.23 | 4.99 | 4.94 | -0.17 | 0.09 | 0.14 | 3.98 | 3.18 | 3.78 | 0.62 | -0.22 | -0.23 | 2.375 | 0.767 | 45.09 | 20.8 |
| 5.9 | 4.73 | 4.66 | 4.81 | -0.32 | 0.30 | 0.22 | 3.98 | 2.99 | 4.13 | 0.38 | -0.09 | -0.16 | 2.318 | 0.798 | 47.73 | 20.5 |
| 6.0 | 4.35 | 4.70 | 4.48 | -0.24 | 0.31 | 0.31 | 4.00 | 2.81 | 4.35 | 0.25 | 0.21 | -0.04 | 2.275 | 0.817 | 49.66 | 20.3 |
| 6.1 | 4.06 | 4.89 | 4.18 | -0.23 | 0.05 | 0.33 | 3.75 | 2.99 | 4.50 | 0.25 | 0.34 | 0.19 | 2.251 | 0.832 | 51.45 | 20.2 |
| 6.2 | 4.14 | 4.78 | 3.76 | -0.24 | -0.10 | 0.10 | 3.69 | 3.32 | 4.64 | 0.19 | 0.21 | 0.42 | 2.232 | 0.870 | 54.68 | 20.5 |
| 6.3 | 4.10 | 4.63 | 3.24 | -0.22 | -0.11 | -0.27 | 3.88 | 3.57 | 4.47 | 0.20 | 0.16 | 0.26 | 2.193 | 0.905 | 57.81 | 20.7 |
| 6.4 | 3.82 | 4.24 | 3.16 | -0.26 | -0.22 | -0.20 | 4.14 | 3.81 | 4.10 | 0.18 | 0.12 | -0.04 | 2.149 | 0.935 | 60.68 | 20.5 |
| 6.5 | 3.44 | 3.97 | 3.27 | -0.32 | -0.25 | -0.07 | 4.06 | 3.68 | 4.17 | 0.16 | -0.09 | -0.03 | 2.108 | 0.942 | 62.03 | 20.2 |
| 6.6 | 3.34 | 4.06 | 3.09 | -0.41 | -0.06 | -0.09 | 3.98 | 3.75 | 4.32 | 0.01 | -0.22 | 0.02 | 2.100 | 0.956 | 63.96 | 20.3 |
| 6.7 | 3.23 | 3.79 | 2.89 | -0.26 | 0.10 | -0.15 | 4.10 | 4.31 | 4.49 | -0.18 | -0.12 | -0.06 | 2.089 | 1.029 | 69.91 | 21.3 |
| 6.8 | 2.88 | 2.93 | 2.37 | -0.06 | 0.12 | -0.10 | 4.22 | 4.27 | 4.57 | -0.12 | -0.03 | -0.17 | 1.983 | 1.097 | 75.63 | 21.5 |
| 6.9 | 2.52 | 2.66 | 2.02 | -0.02 | 0.14 | 0.03 | 4.11 | 3.82 | 4.28 | 0.01 | 0.06 | -0.17 | 1.888 | 1.078 | 75.41 | 20.6 |
| 7.0 | 2.25 | 2.56 | 1.87 | -0.08 | 0.07 | 0.01 | 3.92 | 3.56 | 4.14 | 0.10 | 0.15 | -0.16 | 1.830 | 1.059 | 75.11 | 19.9 |
| 7.1 | 2.07 | 2.57 | 1.54 | -0.20 | -0.05 | 0.16 | 3.73 | 3.41 | 4.02 | 0.09 | 0.13 | -0.25 | 1.777 | 1.047 | 75.33 | 19.5 |
| 7.2 | 1.96 | 2.50 | 1.32 | -0.23 | -0.04 | 0.38 | 3.49 | 3.39 | 3.65 | -0.05 | 0.04 | -0.08 | 1.722 | 1.019 | 74.33 | 18.8 |
| 7.3 | 1.94 | 2.37 | 1.27 | -0.07 | 0.01 | 0.34 | 3.37 | 3.27 | 3.38 | -0.11 | 0.07 | 0.19 | 1.685 | 0.990 | 73.23 | 18.0 |
| 7.4 | 1.84 | 2.36 | 1.25 | -0.05 | -0.04 | 0.16 | 3.27 | 3.14 | 3.12 | 0.04 | 0.08 | 0.32 | 1.655 | 0.960 | 71.98 | 17.1 |
| 7.5 | 1.75 | 2.36 | 1.27 | -0.13 | 0.00 | -0.01 | 3.14 | 3.13 | 2.92 | 0.00 | 0.08 | 0.34 | 1.634 | 0.937 | 71.23 | 16.5 |
| 7.6 | 1.69 | 2.25 | 1.34 | -0.08 | -0.04 | -0.16 | 2.97 | 3.15 | 2.73 | -0.03 | 0.15 | 0.26 | 1.612 | 0.915 | 70.50 | 15.9 |
| 7.7 | 1.72 | 2.12 | 1.47 | -0.04 | -0.13 | -0.21 | 2.86 | 3.09 | 2.69 | 0.01 | 0.15 | 0.13 | 1.605 | 0.897 | 70.03 | 15.5 |
| 7.8 | 1.64 | 2.02 | 1.42 | -0.10 | -0.21 | -0.21 | 2.88 | 3.07 | 2.79 | 0.09 | 0.09 | 0.07 | 1.591 | 0.915 | 72.37 | 15.9 |
| 7.9 | 1.42 | 1.80 | 1.15 | -0.19 | -0.23 | -0.24 | 2.72 | 2.97 | 2.73 | 0.00 | -0.03 | -0.02 | 1.519 | 0.924 | 74.02 | 15.9 |
| 8.0 | 1.39 | 1.69 | 0.97 | -0.10 | -0.17 | -0.19 | 2.39 | 2.74 | 2.45 | -0.06 | -0.12 | -0.15 | 1.451 | 0.870 | 70.57 | 14.4 |
| 8.1 | 1.52 | 1.65 | 0.90 | -0.04 | -0.10 | -0.04 | 2.22 | 2.59 | 2.08 | -0.01 | -0.13 | -0.19 | 1.419 | 0.809 | 66.45 | 12.9 |
| 8.2 | 1.55 | 1.58 | 1.10 | -0.08 | -0.04 | 0.03 | 2.13 | 2.33 | 1.71 | 0.07 | -0.14 | -0.12 | 1.397 | 0.736 | 61.18 | 11.1 |
| 8.3 | 1.63 | 1.72 | 1.35 | -0.16 | -0.03 | 0.05 | 1.93 | 2.06 | 1.59 | 0.05 | -0.11 | -0.08 | 1.414 | 0.657 | 55.26 | 9.7 |
| 8.4 | 1.87 | 1.97 | 1.54 | -0.16 | -0.01 | 0.04 | 1.88 | 1.99 | 1.50 | 0.02 | -0.15 | -0.05 | 1.470 | 0.609 | 51.82 | 9.2 |
| 8.5 | 1.94 | 2.09 | 1.72 | -0.20 | 0.08 | 0.07 | 2.01 | 2.07 | 1.51 | 0.01 | -0.12 | -0.04 | 1.514 | 0.615 | 52.94 | 9.6 |
| 8.6 | 1.86 | 2.12 | 1.79 | -0.24 | 0.09 | 0.06 | 1.99 | 2.12 | 1.52 | -0.04 | -0.05 | 0.01 | 1.519 | 0.618 | 53.89 | 9.7 |
| 8.7 | 1.89 | 2.10 | 1.90 | -0.27 | 0.07 | 0.04 | 1.91 | 2.22 | 1.45 | -0.16 | -0.03 | 0.02 | 1.528 | 0.609 | 53.74 | 9.6 |
| 8.8 | 1.93 | 1.96 | 2.11 | -0.11 | 0.09 | 0.02 | 1.89 | 2.18 | 1.51 | -0.27 | -0.04 | 0.02 | 1.538 | 0.605 | 53.96 | 9.7 |
| 8.9 | 1.94 | 1.97 | 2.14 | -0.01 | 0.13 | 0.02 | 1.87 | 2.08 | 1.69 | -0.19 | 0.01 | 0.01 | 1.545 | 0.608 | 54.81 | 9.8 |
| 9.0 | 1.98 | 1.99 | 2.06 | 0.03 | 0.12 | 0.02 | 1.85 | 2.06 | 1.75 | -0.13 | 0.08 | 0.01 | 1.543 | 0.611 | 55.74 | 9.8 |
| 9.1 | 1.97 | 1.95 | 2.02 | 0.01 | 0.08 | 0.05 | 1.86 | 2.09 | 1.72 | -0.04 | 0.15 | 0.01 | 1.536 | 0.616 | 56.78 | 9.8 |
| 9.2 | 1.91 | 1.77 | 1.95 | -0.04 | -0.02 | 0.08 | 1.86 | 2.03 | 1.72 | -0.03 | 0.16 | 0.07 | 1.504 | 0.621 | 57.93 | 9.6 |
| 9.3 | 1.79 | 1.72 | 1.90 | -0.08 | -0.08 | 0.00 | 1.71 | 1.77 | 1.60 | -0.03 | 0.11 | 0.14 | 1.463 | 0.578 | 54.50 | 8.6 |
| 9.4 | 1.87 | 1.82 | 1.92 | -0.11 | -0.08 | -0.06 | 1.48 | 1.61 | 1.48 | -0.08 | 0.06 | 0.08 | 1.463 | 0.520 | 49.59 | 7.7 |
| 9.5 | 2.04 | 1.89 | 1.96 | -0.08 | -0.08 | -0.04 | 1.38 | 1.45 | 1.34 | -0.11 | 0.04 | 0.07 | 1.478 | 0.470 | 45.27 | 7.1 |
| 9.6 | 2.17 | 2.09 | 2.10 | -0.08 | -0.08 | -0.07 | 1.37 | 1.29 | 1.16 | -0.11 | 0.01 | 0.07 | 1.515 | 0.421 | 40.97 | 6.8 |
| 9.7 | 2.22 | 2.29 | 2.36 | -0.08 | -0.05 | -0.09 | 1.35 | 1.28 | 1.14 | -0.16 | 0.01 | 0.05 | 1.567 | 0.402 | 39.48 | 7.2 |
| 9.8 | 2.32 | 2.45 | 2.48 | -0.04 | -0.08 | -0.09 | 1.20 | 1.30 | 1.22 | -0.19 | 0.05 | 0.04 | 1.603 | 0.387 | 38.45 | 7.4 |
| 9.9 | 2.63 | 2.59 | 2.58 | 0.03 | -0.13 | -0.13 | 1.16 | 1.36 | 1.22 | -0.20 | 0.00 | 0.04 | 1.655 | 0.376 | 37.70 | 8.0 |
| 10.0 | 2.86 | 2.70 | 2.74 | 0.08 | -0.12 | -0.17 | 1.34 | 1.42 | 1.24 | -0.16 | -0.07 | -0.01 | 1.708 | 0.391 | 39.61 | 8.8 |
| 10.1 | 2.87 | 2.79 | 2.88 | 0.10 | -0.05 | -0.16 | 1.53 | 1.49 | 1.34 | -0.11 | -0.09 | -0.10 | 1.737 | 0.418 | 42.82 | 9.4 |
| 10.2 | 2.86 | 2.86 | 2.95 | 0.09 | -0.03 | -0.07 | 1.56 | 1.57 | 1.43 | -0.09 | -0.07 | -0.13 | 1.755 | 0.433 | 44.77 | 9.8 |
| 10.3 | 2.93 | 2.89 | 3.05 | 0.11 | 0.00 | -0.05 | 1.57 | 1.64 | 1.50 | -0.06 | -0.06 | -0.11 | 1.776 | 0.442 | 46.19 | 10.1 |
| 10.4 | 3.04 | 2.89 | 3.16 | 0.09 | -0.02 | -0.03 | 1.61 | 1.65 | 1.63 | -0.04 | -0.03 | -0.13 | 1.799 | 0.452 | 47.68 | 10.5 |
| 10.5 | 3.19 | 3.03 | 3.20 | 0.07 | -0.02 | 0.02 | 1.70 | 1.59 | 1.76 | -0.02 | -0.05 | -0.12 | 1.830 | 0.460 | 48.98 | 11.0 |
| 10.6 | 3.26 | 3.21 | 3.24 | 0.05 | -0.01 | 0.06 | 1.84 | 1.71 | 1.88 | -0.04 | -0.05 | -0.09 | 1.863 | 0.486 | 52.23 | 11.6 |
| 10.7 | 3.36 | 3.34 | 3.26 | 0.08 | 0.01 | 0.06 | 1.96 | 1.84 | 2.01 | -0.03 | -0.07 | -0.03 | 1.892 | 0.512 | 55.51 | 12.3 |
| 10.8 | 3.40 | 3.42 | 3.24 | 0.05 | 0.03 | 0.03 | 2.22 | 2.06 | 2.14 | -0.02 | -0.05 | -0.03 | 1.916 | 0.559 | 61.17 | 13.1 |
| 10.9 | 3.28 | 3.38 | 3.22 | 0.09 | 0.06 | 0.04 | 2.35 | 2.25 | 2.23 | -0.06 | -0.03 | -0.01 | 1.910 | 0.596 | 65.87 | 13.4 |
| 11.0 | 3.31 | 3.35 | 3.22 | 0.12 | 0.05 | 0.03 | 2.38 | 2.35 | 2.27 | 0.01 | 0.01 | 0.01 | 1.915 | 0.609 | 67.91 | 13.6 |
| 11.1 | 3.36 | 3.36 | 3.29 | 0.10 | 0.03 | -0.01 | 2.57 | 2.48 | 2.38 | 0.04 | 0.04 | 0.02 | 1.935 | 0.641 | 72.07 | 14.2 |
| 11.2 | 3.29 | 3.31 | 3.31 | 0.08 | -0.02 | -0.03 | 2.75 | 2.59 | 2.56 | 0.07 | 0.06 | -0.01 | 1.940 | 0.678 | 77.00 | 14.8 |
| 11.3 | 3.17 | 3.32 | 3.21 | 0.04 | -0.07 | -0.05 | 2.91 | 2.65 | 2.77 | 0.09 | 0.02 | -0.02 | 1.936 | 0.717 | 82.11 | 15.2 |
| 11.4 | 3.00 | 3.39 | 3.02 | 0.01 | -0.04 | -0.06 | 2.93 | 2.82 | 2.81 | 0.07 | -0.04 | -0.07 | 1.920 | 0.743 | 85.86 | 15.4 |
| 11.5 | 3.00 | 3.33 | 3.02 | 0.00 | 0.00 | 0.02 | 2.89 | 3.06 | 2.76 | 0.08 | -0.01 | -0.11 | 1.920 | 0.755 | 88.05 | 15.6 |
| 11.6 | 3.05 | 3.18 | 3.03 | -0.06 | -0.02 | 0.05 | 3.01 | 3.23 | 2.85 | 0.07 | 0.01 | -0.02 | 1.925 | 0.787 | 92.53 | 16.1 |
| 11.7 | 2.97 | 2.99 | 3.02 | -0.09 | -0.04 | 0.00 | 3.15 | 3.31 | 2.92 | 0.04 | 0.02 | -0.01 | 1.913 | 0.817 | 96.91 | 16.4 |
| 11.8 | 2.85 | 2.84 | 2.97 | -0.12 | -0.07 | -0.04 | 3.19 | 3.27 | 3.05 | -0.03 | 0.00 | -0.02 | 1.894 | 0.837 | 100.09 | 16.5 |
| 11.9 | 2.86 | 2.89 | 2.92 | -0.07 | -0.07 | -0.03 | 3.19 | 3.22 | 3.06 | -0.13 | -0.03 | -0.08 | 1.893 | 0.833 | 100.45 | 16.4 |
| 12.0 | 2.88 | 2.99 | 2.96 | 0.05 | -0.07 | -0.01 | 3.34 | 3.40 | 3.14 | -0.13 | -0.01 | -0.09 | 1.918 | 0.858 | 104.40 | 17.1 |
| 12.1 | 2.81 | 2.82 | 2.96 | 0.08 | -0.14 | 0.03 | 3.48 | 3.64 | 3.34 | -0.05 | -0.04 | -0.12 | 1.920 | 0.909 | 111.43 | 17.9 |
| 12.2 | 2.68 | 2.65 | 2.73 | 0.03 | -0.12 | 0.09 | 3.59 | 3.69 | 3.49 | -0.03 | -0.15 | -0.10 | 1.893 | 0.948 | 117.28 | 18.3 |
| 12.3 | 2.59 | 2.48 | 2.62 | 0.04 | -0.04 | 0.11 | 3.66 | 3.74 | 3.36 | -0.11 | -0.20 | -0.05 | 1.867 | 0.961 | 119.83 | 18.3 |
| 12.4 | 2.45 | 2.40 | 2.77 | 0.18 | 0.06 | 0.08 | 3.73 | 3.64 | 3.39 | -0.10 | -0.20 | 0.02 | 1.862 | 0.963 | 120.99 | 18.4 |
| 12.5 | 2.39 | 2.48 | 2.79 | 0.20 | 0.09 | 0.00 | 3.77 | 3.72 | 3.66 | 0.06 | -0.11 | 0.01 | 1.879 | 0.989 | 125.32 | 18.9 |
| 12.6 | 2.25 | 2.39 | 2.60 | 0.12 | 0.07 | -0.02 | 3.86 | 3.92 | 3.86 | 0.08 | -0.11 | -0.06 | 1.868 | 1.038 | 132.60 | 19.7 |
| 12.7 | 2.14 | 2.23 | 2.40 | 0.12 | 0.12 | 0.04 | 3.80 | 4.02 | 3.94 | 0.11 | -0.09 | -0.10 | 1.842 | 1.065 | 137.03 | 20.0 |
| 12.8 | 2.23 | 2.08 | 2.23 | 0.06 | 0.10 | 0.09 | 3.88 | 4.12 | 3.93 | 0.17 | -0.02 | -0.08 | 1.832 | 1.085 | 140.72 | 20.3 |
| 12.9 | 2.10 | 1.86 | 2.20 | -0.02 | 0.04 | 0.11 | 4.11 | 4.20 | 3.94 | 0.13 | -0.04 | -0.02 | 1.820 | 1.122 | 146.75 | 21.0 |
| 13.0 | 1.88 | 1.64 | 2.06 | -0.01 | 0.07 | 0.06 | 4.19 | 4.15 | 4.04 | 0.09 | -0.08 | -0.01 | 1.787 | 1.154 | 152.09 | 21.5 |
| 13.5 | 0.97 | 1.05 | 1.38 | 0.03 | 0.18 | 0.12 | 4.10 | 3.93 | 4.26 | 0.12 | -0.04 | 0.00 | 1.640 | 1.249 | 170.86 | 23.1 |
| 14.0 | 0.60 | 0.65 | 0.58 | -0.09 | -0.01 | 0.08 | 3.66 | 3.66 | 4.38 | 0.04 | 0.17 | 0.12 | 1.510 | 1.291 | 183.26 | 24.1 |
| 14.5 | 0.26 | 0.31 | 0.09 | -0.09 | 0.05 | -0.02 | 3.60 | 3.56 | 3.69 | -0.04 | -0.01 | 0.11 | 1.387 | 1.304 | 191.71 | 25.0 |
| 15.0 | -0.12 | 0.12 | -0.10 | -0.05 | -0.04 | -0.06 | 3.41 | 3.53 | 3.48 | -0.05 | 0.13 | 0.06 | 1.312 | 1.325 | 201.40 | 26.1 |
| 15.5 | -0.46 | -0.40 | -0.54 | 0.07 | -0.04 | -0.11 | 2.95 | 3.16 | 3.15 | 0.00 | -0.01 | -0.04 | 1.153 | 1.340 | 210.47 | 28.3 |
| 16.0 | -0.71 | -0.88 | -0.73 | -0.06 | -0.04 | 0.03 | 2.73 | 2.81 | 2.81 | 0.11 | 0.04 | -0.08 | 1.029 | 1.353 | 219.38 | 30.8 |
| 16.5 | -0.88 | -0.92 | -1.01 | -0.10 | -0.02 | 0.00 | 2.33 | 2.32 | 2.37 | -0.01 | 0.03 | 0.02 | 0.890 | 1.315 | 219.97 | 32.9 |
| 17.0 | -0.82 | -0.96 | -0.97 | -0.05 | -0.01 | 0.00 | 1.90 | 1.86 | 1.90 | -0.04 | -0.02 | 0.01 | 0.769 | 1.227 | 211.48 | 33.7 |
| 17.5 | -0.83 | -0.80 | -0.75 | 0.00 | -0.03 | 0.00 | 1.59 | 1.52 | 1.59 | 0.02 | -0.03 | 0.04 | 0.694 | 1.128 | 200.15 | 33.0 |
| 18.0 | -0.71 | -0.63 | -0.75 | -0.11 | -0.03 | -0.05 | 1.30 | 1.33 | 1.35 | 0.00 | 0.01 | 0.00 | 0.632 | 1.048 | 191.22 | 32.8 |
| 18.5 | -0.60 | -0.52 | -0.67 | -0.07 | -0.03 | 0.00 | 1.17 | 1.15 | 1.20 | -0.07 | -0.02 | 0.00 | 0.599 | 0.978 | 183.41 | 31.9 |
| 19.0 | -0.48 | -0.47 | -0.54 | -0.03 | 0.03 | -0.04 | 1.00 | 1.07 | 1.01 | -0.08 | -0.02 | -0.02 | 0.567 | 0.904 | 174.02 | 30.8 |
| 19.5 | -0.42 | -0.38 | -0.46 | 0.01 | 0.01 | 0.00 | 0.92 | 0.98 | 0.88 | -0.09 | 0.02 | -0.02 | 0.547 | 0.849 | 167.80 | 29.9 |
| 20.0 | -0.35 | -0.35 | -0.37 | -0.01 | 0.00 | 0.01 | 0.83 | 0.87 | 0.81 | -0.06 | 0.02 | -0.02 | 0.525 | 0.797 | 161.60 | 29.2 |
| 20.5 | -0.31 | -0.31 | -0.30 | 0.04 | -0.02 | 0.01 | 0.74 | 0.78 | 0.76 | -0.05 | 0.00 | 0.00 | 0.504 | 0.750 | 155.88 | 28.6 |
| 21.0 | -0.21 | -0.25 | -0.26 | 0.04 | -0.01 | 0.01 | 0.62 | 0.65 | 0.68 | -0.03 | 0.01 | -0.01 | 0.474 | 0.684 | 145.49 | 28.2 |
| 21.5 | -0.17 | -0.18 | -0.19 | 0.03 | -0.01 | -0.01 | 0.59 | 0.59 | 0.58 | -0.02 | -0.02 | -0.01 | 0.468 | 0.630 | 137.32 | 26.7 |
| 22.0 | -0.08 | -0.10 | -0.12 | 0.04 | -0.01 | 0.00 | 0.53 | 0.53 | 0.54 | -0.01 | 0.00 | 0.01 | 0.471 | 0.569 | 126.83 | 24.3 |
| 22.5 | -0.04 | -0.06 | -0.08 | 0.03 | 0.00 | 0.00 | 0.47 | 0.50 | 0.47 | -0.03 | -0.01 | 0.00 | 0.461 | 0.523 | 119.22 | 23.4 |
| 23.0 | 0.00 | -0.02 | -0.04 | 0.04 | 0.00 | 0.00 | 0.45 | 0.44 | 0.41 | 0.00 | 0.00 | 0.00 | 0.454 | 0.478 | 111.35 | 22.5 |
| 23.5 | 0.01 | 0.01 | 0.01 | 0.00 | 0.00 | 0.00 | 0.41 | 0.41 | 0.39 | 0.01 | 0.00 | 0.00 | 0.455 | 0.444 | 105.69 | 21.4 |
| 24.0 | 0.06 | 0.05 | 0.04 | 0.01 | 0.00 | -0.01 | 0.34 | 0.37 | 0.35 | 0.00 | -0.01 | 0.00 | 0.452 | 0.393 | 95.50 | 20.1 |
| 24.5 | 0.10 | 0.09 | 0.09 | 0.01 | 0.01 | 0.00 | 0.33 | 0.31 | 0.29 | 0.00 | 0.00 | 0.00 | 0.458 | 0.339 | 84.14 | 18.2 |
| 25.0 | 0.16 | 0.14 | 0.14 | 0.02 | 0.00 | 0.00 | 0.30 | 0.29 | 0.26 | -0.01 | 0.01 | 0.01 | 0.480 | 0.293 | 74.35 | 15.7 |

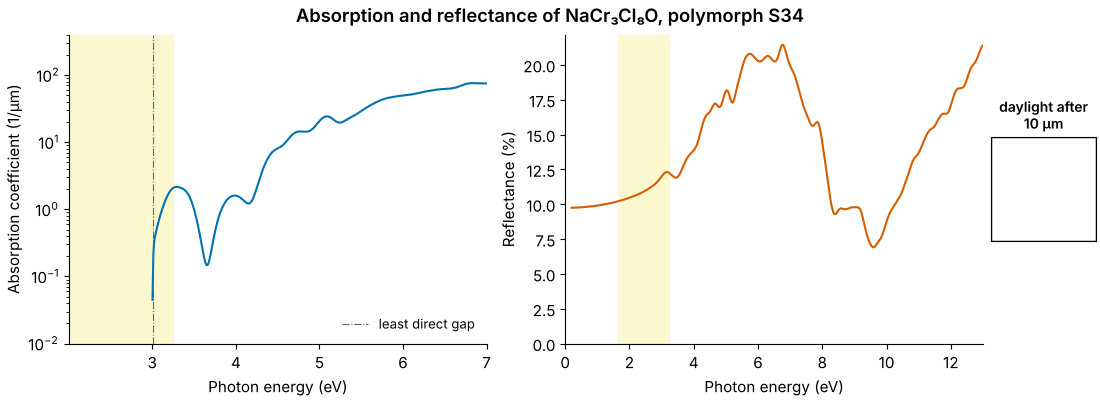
The absorption coefficient of the mean permittivity (left), and the reflectance face on as a mean over polarisations, smoothed by 0.05 eV (middle), moved up by 1.01 eV to HSE06's gap. Yellow marks the visible range. The square is the colour of daylight after 10 µm of the crystal, with no loss to reflection.

Daylight that has passed 10 µm of the crystal has the CIELAB coordinates L* 100, a* -1, b* 1, which is colourless. With no shift it has L* 33, a* 78, b* -7, which is dark purple-red. Daylight and the eye are the CIE's standards, D65 and the observer of 1931. Excitons, which are left out, absorb below the gap, and so could colour it.

These are the most prominent peaks of the mean ε₂ between bands below 13 eV, after smoothing by 0.1 eV. The shares are those of the transitions within 0.25 eV of each, by the shells on which they start and end.

| Energy (eV) | ε₂ | Largest shares |
| --- | --- | --- |
| 3.30 | 0.23 | O p → Cr d 44% and Cr d → Cr d 35% |
| 6.76 | 4.24 | Cl p → Cr d 61%, Cr d → Cr d 13% and O p → Cr d 13% |

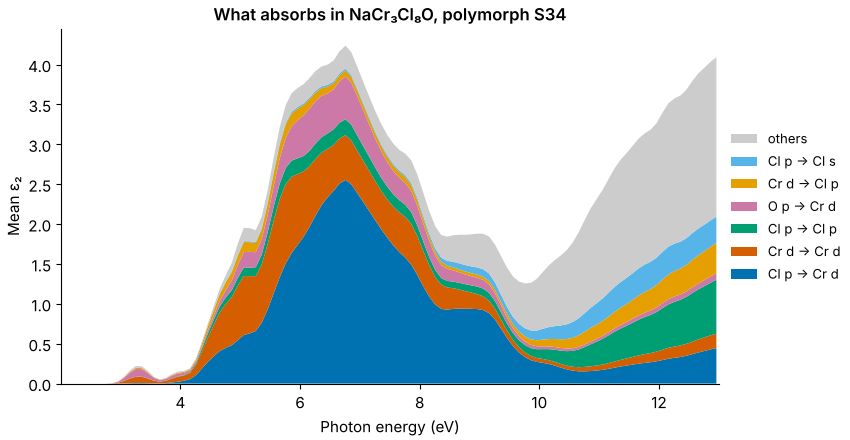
The mean ε₂, moved up by 1.01 eV to HSE06's gap, smoothed by 0.1 eV and split by the shells on which its transitions start and end. The shares are those at the coarser mesh's points, by the states' weights in the atoms' spheres.

#### Energy loss and films

A fast electron loses energy in proportion to −Im(1/ε), which peaks at a plasmon, where ε₁ passes through zero. A peak at which ε₁ stays far from zero comes from transitions between bands, and the main plasmon can lie above the range shown. Local fields, which are left out, move such peaks, and transitions above 30 eV count here only by their static part. The curve is highest near the end of its range, and isn't reliable there, since local fields can damp such a rise strongly and the calculated bands are running out.

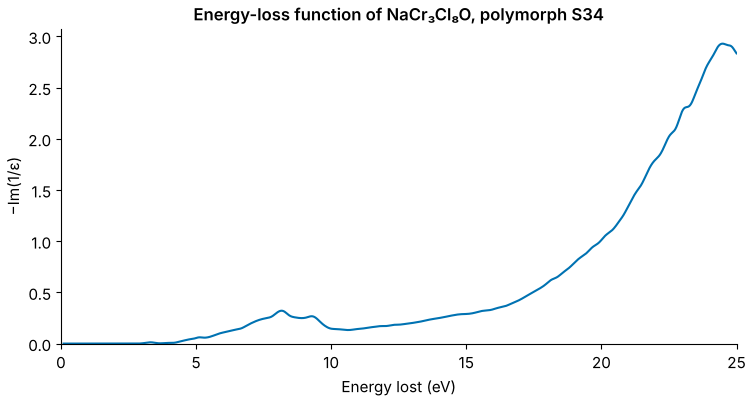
The loss function of the mean permittivity, as fast electrons would see it at small angles, moved up by 1.01 eV to HSE06's gap, smoothed by 0.1 eV.

A free-standing film of thickness d passes the share |(1 − r²) e^(iδ) / (1 − r² e^(2iδ))|² of the light, with r = (√ε − 1)/(√ε + 1) and δ = 2π √ε d/λ. The table gives it in %, for the mean permittivity.

| Wavelength (nm) | 50 nm | 200 nm | 1000 nm |
| --- | --- | --- | --- |
| 193 | 3.6 | 0.0 | 0.0 |
| 248 | 27.9 | 1.1 | 0.0 |
| 355 | 60.9 | 57.5 | 24.6 |
| 405 | 60.0 | 85.6 | 44.2 |
| 486 | 66.0 | 68.8 | 82.3 |
| 589 | 71.6 | 71.7 | 71.5 |
| 656 | 74.9 | 86.0 | 98.6 |
| 1064 | 87.5 | 77.7 | 69.9 |
| 1550 | 93.5 | 67.4 | 67.6 |
| 2500 | 97.4 | 75.6 | 67.7 |

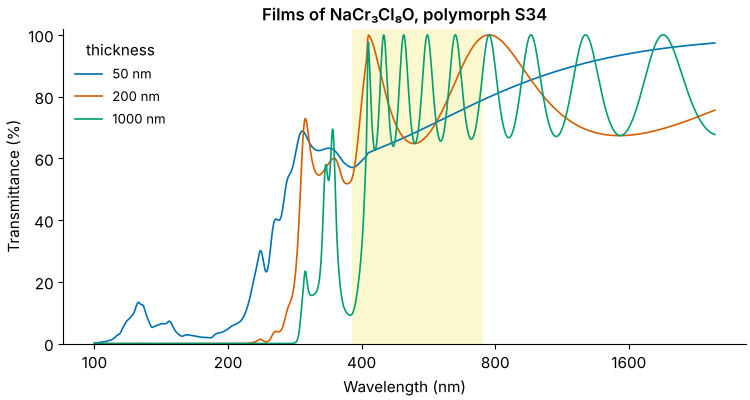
The transmittance of free-standing films of fine grains, with their interference fringes, moved up by 1.01 eV to HSE06's gap. Yellow marks the visible range.

#### Refractive index

Under the gap the principal indices are the roots of the tensor's eigenvalues, and the birefringence is the greatest less the least. The lattice's part, which lowers the index in the infrared, is left out.

| Wavelength (nm) | Least | Middle | Greatest | Mean | Birefringence |
| --- | --- | --- | --- | --- | --- |
| 486 | 1.951 | 2.005 | 2.030 | 1.996 | 0.079 |
| 589 | 1.923 | 1.968 | 1.995 | 1.962 | 0.072 |
| 656 | 1.913 | 1.956 | 1.982 | 1.950 | 0.069 |
| 1064 | 1.889 | 1.926 | 1.953 | 1.923 | 0.064 |
| 1550 | 1.881 | 1.918 | 1.944 | 1.914 | 0.062 |
| 2500 | 1.877 | 1.913 | 1.939 | 1.910 | 0.061 |
| 5000 | 1.876 | 1.911 | 1.937 | 1.908 | 0.061 |

The Abbe number is (n₅₈₉ − 1)/(n₄₈₆ − n₆₅₆) = 0.9624/0.04511 = 21. Infrared phonons and excitons, which are missing, would both lower it.

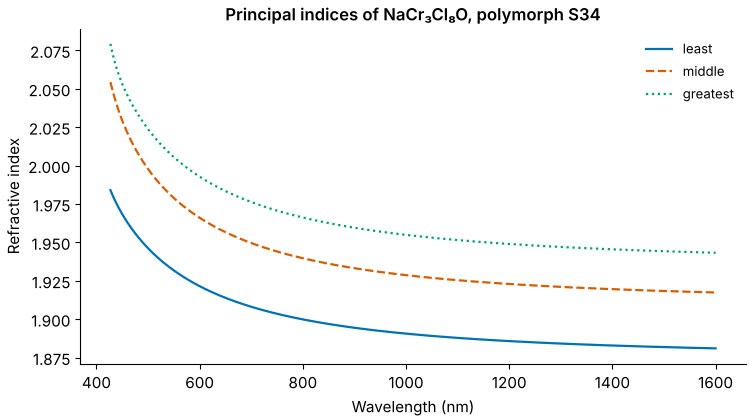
The three principal refractive indices where the crystal doesn't absorb by direct transitions, moved up by 1.01 eV to HSE06's gap. The lattice's part is left out.

Up to 2.25 eV the mean permittivity fits Sellmeier's form n² = 2.3516 + 1.2865 λ²/(λ² − 0.04945), with λ in µm, and misses by 1.1e-04 as a root mean square. From it come the group index, n − λ dn/dλ, and the dispersion of the group velocity, λ³/(2πc²) d²n/dλ². The lattice's part, which turns the dispersion negative in the infrared, is left out.

| Wavelength (nm) | Index | Group index | Dispersion (fs²/mm) |
| --- | --- | --- | --- |
| 589 | 1.963 | 2.090 | 477 |
| 656 | 1.951 | 2.047 | 390 |
| 1064 | 1.923 | 1.955 | 191 |
| 1550 | 1.914 | 1.929 | 122 |
| 2500 | 1.910 | 1.915 | 73 |

#### As a solar absorber

A film of thickness d with a mirror behind it absorbs the share 1 − exp(−2αd) of each energy in the standard spectrum AM1.5G (ASTM G173, 1000 W/m²), which gives its short-circuit current J. Its dark current is taken as the emission of a perfect absorber with its gap of 2.9750 eV, without spin–orbit coupling, at 300 K: J₀ = 2πq (kT)³ (x² + 2x + 2) exp(−x)/(h³c²) = 3.88e-44 mA/cm², with q the electron's charge and x the gap over kT. So a weak edge lowers the current, and isn't allowed to raise the open-circuit voltage, V = kT ln(J/J₀ + 1)/q. The efficiency is the greatest power on the diode's curve, J × V × the fill factor, over the sunlight's. All the sunlight above the gap would give 2.0 mA/cm² and 4.9%, which is Shockley and Queisser's limit. Defects, reflection and transport are left out.

| Thickness (nm) | J (mA/cm²) | Share of the light above the gap (%) | V (V) | Fill factor | Efficiency (%) |
| --- | --- | --- | --- | --- | --- |
| 50 | 0.19 | 9 | 2.541 | 0.944 | 0.5 |
| 100 | 0.35 | 18 | 2.557 | 0.944 | 0.9 |
| 200 | 0.62 | 31 | 2.572 | 0.944 | 1.5 |
| 500 | 1.09 | 54 | 2.586 | 0.944 | 2.7 |
| 1000 | 1.42 | 71 | 2.593 | 0.945 | 3.5 |
| 2000 | 1.65 | 82 | 2.597 | 0.945 | 4.0 |
| 5000 | 1.80 | 90 | 2.599 | 0.945 | 4.4 |

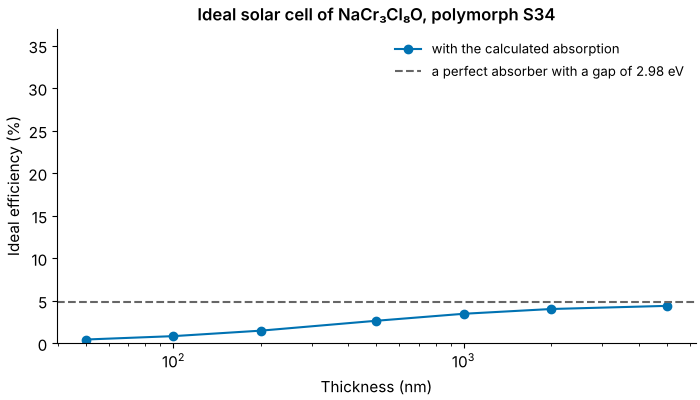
An ideal solar cell's efficiency against the film's thickness, with two passes of the light and a perfect absorber's dark current.

#### Error bars

Each value was found again from the coarser mesh's spectrum, and with the gap raised by its own error bar. Its error bar is the root of the sum of the two changes' squares. That covers the sampling of the Brillouin zone alone. The last column has each value with r²SCAN+rVV10+U's own gap, and so shows how much it hangs on the functional. Neither covers excitons, local fields or the lattice's motion.

|  | Finer mesh | Coarser mesh | Gap raised by its error bar | ± | With no shift |
| --- | --- | --- | --- | --- | --- |
| Mean electronic permittivity after the shift | 3.638 | 3.638 | 3.638 | 0.000 | 3.994 |
| Least principal permittivity | 3.516 | 3.516 | 3.515 | 0.000 | 3.839 |
| Greatest principal permittivity | 3.748 | 3.748 | 3.748 | 0.001 | 4.130 |
| Mean index at 589 nm | 1.9624 | 1.9624 | 1.9623 | 0.0001 | – |
| Birefringence at 589 nm without local fields | 0.0718 | 0.0716 | 0.0718 | 0.0002 | – |
| Abbe number | 21.3 | 21.3 | 21.3 | 0.0 | – |
| Energy at which absorption first reaches 1 per µm (eV) | 3.118 | 3.112 | 3.119 | 0.007 | 2.162 |
| Absorption 0.5 eV above the least direct gap (1/µm) | 0.97 | 0.92 | 0.97 | 0.05 | 0.68 |
| Absorption 1 eV above the least direct gap (1/µm) | 1.60 | 1.64 | 1.60 | 0.04 | 1.18 |
| Ideal solar efficiency of a 500 nm film (%) | 2.66 | 2.69 | 2.66 | 0.03 | 12.04 |
| Ideal solar efficiency of a 2 µm film (%) | 4.04 | 4.07 | 4.03 | 0.03 | 19.51 |
| Solar limit of a perfect absorber with the same gap (%) | 4.92 | 4.92 | 4.90 | 0.01 | 23.56 |
| Reflectance at 589 nm (%) | 10.55 | 10.55 | 10.55 | 0.00 | 12.97 |

The error bar of HSE06's gaps is the 0.0011 eV between its two meshes, and covers the mesh alone.

#### Limits

The shift rests on HSE06. Another hybrid can give another gap, which the error bars don't cover.

Local fields differ between the axes, so they can change the birefringence by far more than its error bar here. A self-consistent response to a field includes them, and this spectrum doesn't.

Gaussians at a few k-points give the absorption just above the edge as separate bumps, and what they spill under the least direct gap is cut from ε₂ but kept in ε₁. So the onset and any thin film's efficiency are rough.

Transitions within an open shell (d–d or f–f), which are weak but can set a crystal's colour, aren't described by independent electrons. Nor are the multiplets and the pull of a hole left in such a shell, so an edge that starts on one is rough.





Further known sources of error: the limited number of empty bands.

## Carrier masses of NaCr3Cl8O (S34)

The bands are VASP's, in r²SCAN, with a Hubbard U where the polymorph has one.

The values are those of state S34, which stands for the polymorph.

### The bands

The cell, in Å, is the one relaxed in r²SCAN+rVV10, with 26 atoms. Tensors below are in its Cartesian frame, directions in square brackets are the nearest short multiples of its vectors, within 8°, and k-points are fractions of its reciprocal vectors.

```
    6.0641     0.0075     0.0012
    1.1887     5.9955     0.0059
    0.2677     2.3338    14.9531
```

The density was found in r²SCAN+U without spin–orbit coupling, in VASP, with plane waves to 500 eV on a 5×5×2 mesh. rVV10, which serves the forces, is left out. U − J is 2.2 eV on Cr d, as fixed by matching HSE06's moment in this compound. The moments were started parallel, as in the lowest of the calculated orders, and the cell ended with 18.0 μB. That state is kept at every temperature. That parts the two spins' edges by 1119 meV for holes and 1003 meV for electrons. Once heat disorders the moments both spins would count alike, which can double a band's effective density of states and add up to (k/e) ln 2 to the size of its Seebeck coefficient.

VASP printed these iterations, with the energy, its change and the residuals:

```
       N       E                     dE             d eps       ncg     rms          rms(c)
DAV:   1     0.420201005200E+04    0.42020E+04   -0.92850E+04 17560   0.160E+03
DAV:   2     0.648958677322E+03   -0.35531E+04   -0.33731E+04 23000   0.953E+02
DAV:   3    -0.183645083218E+03   -0.83260E+03   -0.78367E+03 28760   0.522E+02
DAV:   4    -0.324612963022E+03   -0.14097E+03   -0.13552E+03 28930   0.287E+02
DAV:   5    -0.339999350116E+03   -0.15386E+02   -0.14525E+02 28850   0.786E+01
DAV:   6    -0.342625696345E+03   -0.26263E+01   -0.24718E+01 28910   0.257E+01    0.441E+01
DAV:   7    -0.250809266582E+03    0.91816E+02   -0.10241E+02 26880   0.953E+01    0.233E+01
DAV:   8    -0.250811365321E+03   -0.20987E-02   -0.37313E+01 28640   0.490E+01    0.188E+01
DAV:   9    -0.251944712875E+03   -0.11333E+01   -0.36507E+00 26480   0.148E+01    0.146E+01
DAV:  10    -0.252267814586E+03   -0.32310E+00   -0.33253E+00 27340   0.176E+01    0.390E+00
DAV:  11    -0.252591249446E+03   -0.32343E+00   -0.59561E-01 27830   0.729E+00    0.248E+00
DAV:  12    -0.252622473797E+03   -0.31224E-01   -0.11464E-01 28110   0.619E+00    0.106E+00
DAV:  13    -0.252624622012E+03   -0.21482E-02   -0.24875E-02 28070   0.115E+00    0.619E-01
DAV:  14    -0.252622847370E+03    0.17746E-02   -0.14996E-02 26760   0.693E-01    0.266E-01
DAV:  15    -0.252623159414E+03   -0.31204E-03   -0.33007E-03 27090   0.465E-01    0.154E-01
DAV:  16    -0.252623152886E+03    0.65279E-05   -0.32420E-04 17660   0.243E-01    0.103E-01
DAV:  17    -0.252623262561E+03   -0.10967E-03   -0.56377E-04 18110   0.221E-01    0.433E-02
DAV:  18    -0.252623270696E+03   -0.81358E-05   -0.71552E-05 12850   0.121E-01    0.279E-02
DAV:  19    -0.252623281596E+03   -0.10900E-04   -0.43744E-05 11590   0.106E-01    0.163E-02
DAV:  20    -0.252623290720E+03   -0.91243E-05   -0.46756E-05 10750   0.792E-02    0.937E-03
DAV:  21    -0.252623295086E+03   -0.43659E-05   -0.30986E-05 10630   0.924E-02
   1 F= -.25262330E+03 E0= -.25262330E+03  d E =-.329199E-14  mag=    18.0000
```

Transport needs the bands' slopes within a few kT of each edge, which a uniform mesh smooths over where a valley is narrow. So the levels were found on an 8×8×4 mesh. No band bends sharply enough near an edge to need a finer spacing there. The mesh has 132 distinct k-points. 5 valence and 14 conduction levels come within 1.2 eV of the edges, and BoltzTraP2 fitted each by a Fourier series that reaches 110 Å in real space. The density, the levels and the fit took 3620 s on 60 CPUs (AMD EPYC).

These are the levels in eV that VASP returned at those k-points, beginning with the nearest to either edge. V1 is the highest valence level and C1 the lowest conduction level.

| k | V3 | V2 | V1 | C1 | C2 | C3 |
| --- | --- | --- | --- | --- | --- | --- |
| (0, 0, 0.5) | 1.6579 | 2.4217 | 2.5006 | 4.5534 | 4.5813 | 4.5924 |
| (0.25, −0.25, 0.5) | 1.7333 | 2.4131 | 2.4719 | 4.4676 | 4.4953 | 4.6459 |
| (0.5, 0.5, 0.5) | 1.7632 | 2.4049 | 2.4347 | 4.4679 | 4.5694 | 4.5896 |
| (0.125, 0.125, −0.25) | 1.6750 | 2.4120 | 2.4992 | 4.5718 | 4.5838 | 4.5932 |
| (0, 0, 0.25) | 1.6583 | 2.4237 | 2.4988 | 4.5545 | 4.5791 | 4.5889 |
| (0, 0.125, 0.5) | 1.6720 | 2.4197 | 2.4985 | 4.5497 | 4.5610 | 4.6029 |
| (0.25, −0.25, 0.25) | 1.7236 | 2.4137 | 2.4712 | 4.4688 | 4.4934 | 4.6450 |
| (0.125, 0.125, 0.5) | 1.6804 | 2.4136 | 2.4982 | 4.5714 | 4.5843 | 4.5897 |
| (0, 0.125, −0.25) | 1.6706 | 2.4202 | 2.4980 | 4.5514 | 4.5647 | 4.5977 |
| (0.125, 0, 0.5) | 1.6780 | 2.4184 | 2.4976 | 4.5416 | 4.5655 | 4.6064 |
| (0.5, 0.5, 0.25) | 1.7559 | 2.4053 | 2.4343 | 4.4696 | 4.5625 | 4.5902 |
| (0.125, 0, −0.25) | 1.6681 | 2.4185 | 2.4974 | 4.5387 | 4.5648 | 4.6120 |
| (0, 0, 0) | 1.6593 | 2.4258 | 2.4970 | 4.5562 | 4.5771 | 4.5851 |
| (0.25, −0.25, −0.25) | 1.7321 | 2.4133 | 2.4718 | 4.4702 | 4.4968 | 4.6430 |
| (0.125, 0.125, 0) | 1.6815 | 2.4147 | 2.4968 | 4.5756 | 4.5803 | 4.5856 |
| (0, 0.125, 0.25) | 1.6687 | 2.4222 | 2.4960 | 4.5478 | 4.5586 | 4.6056 |
| (0.5, 0.5, 0) | 1.7446 | 2.4057 | 2.4339 | 4.4712 | 4.5570 | 4.5906 |
| (0.25, −0.25, 0) | 1.7191 | 2.4138 | 2.4711 | 4.4714 | 4.4950 | 4.6421 |
| (0.125, 0.125, 0.25) | 1.6839 | 2.4163 | 2.4957 | 4.5735 | 4.5796 | 4.5854 |
| (0, 0.125, 0) | 1.6683 | 2.4227 | 2.4956 | 4.5491 | 4.5622 | 4.6015 |
| (0.125, 0, 0.25) | 1.6778 | 2.4211 | 2.4951 | 4.5426 | 4.5676 | 4.5982 |
| (0.125, 0, 0) | 1.6720 | 2.4212 | 2.4949 | 4.5398 | 4.5668 | 4.6032 |
| (0.25, −0.375, 0) | 1.7263 | 2.4158 | 2.4568 | 4.4735 | 4.5190 | 4.5963 |
| (0.25, 0.125, −0.25) | 1.6972 | 2.4022 | 2.4926 | 4.5646 | 4.5781 | 4.6055 |
| (0.125, −0.125, 0.5) | 1.6922 | 2.4196 | 2.4925 | 4.5081 | 4.5320 | 4.6293 |
| (0.125, 0.25, −0.25) | 1.6933 | 2.4087 | 2.4921 | 4.5639 | 4.5772 | 4.6034 |
| (0.25, −0.375, −0.25) | 1.7421 | 2.4155 | 2.4572 | 4.4751 | 4.5151 | 4.5950 |
| (0.125, −0.125, −0.25) | 1.6851 | 2.4209 | 2.4913 | 4.5114 | 4.5294 | 4.6341 |
| (0.25, −0.375, 0.25) | 1.7347 | 2.4157 | 2.4569 | 4.4760 | 4.5175 | 4.5997 |
| (0.125, −0.125, 0.25) | 1.6902 | 2.4211 | 2.4911 | 4.5088 | 4.5335 | 4.6262 |
| (0.25, 0.125, 0) | 1.7076 | 2.4035 | 2.4911 | 4.5643 | 4.5761 | 4.6027 |
| (0.25, 0.125, 0.5) | 1.7137 | 2.4047 | 2.4908 | 4.5667 | 4.5763 | 4.6049 |
| (0.125, 0.25, 0.5) | 1.6994 | 2.4106 | 2.4906 | 4.5591 | 4.5779 | 4.6027 |
| (0.125, 0.25, 0) | 1.6991 | 2.4105 | 2.4904 | 4.5641 | 4.5776 | 4.6033 |
| (0, 0.25, −0.25) | 1.6968 | 2.4169 | 2.4901 | 4.5256 | 4.5470 | 4.6189 |
| (0.25, 0, −0.25) | 1.7009 | 2.4090 | 2.4898 | 4.5249 | 4.5429 | 4.6266 |
| (0, 0.25, 0.5) | 1.6979 | 2.4174 | 2.4897 | 4.5216 | 4.5502 | 4.6189 |
| (0.125, −0.125, 0) | 1.6794 | 2.4225 | 2.4897 | 4.5118 | 4.5316 | 4.6301 |
| (0.25, −0.375, 0.5) | 1.7448 | 2.4155 | 2.4573 | 4.4777 | 4.5136 | 4.5985 |
| (0.125, −0.375, 0.25) | 1.7254 | 2.4204 | 2.4680 | 4.4779 | 4.5180 | 4.6341 |
| (0.25, 0.125, 0.25) | 1.7163 | 2.4061 | 2.4891 | 4.5666 | 4.5732 | 4.6038 |
| (0.125, 0.25, 0.25) | 1.7030 | 2.4124 | 2.4888 | 4.5599 | 4.5772 | 4.6030 |
| (0.25, 0, 0.5) | 1.7124 | 2.4103 | 2.4887 | 4.5276 | 4.5421 | 4.6230 |
| (0, 0.25, 0) | 1.6904 | 2.4188 | 2.4882 | 4.5289 | 4.5478 | 4.6204 |
| (0.25, 0, 0) | 1.7016 | 2.4108 | 2.4882 | 4.5225 | 4.5467 | 4.6251 |
| (0.125, −0.375, 0.5) | 1.7301 | 2.4206 | 2.4681 | 4.4790 | 4.5172 | 4.6362 |
| (0, 0.25, 0.25) | 1.6948 | 2.4193 | 2.4878 | 4.5248 | 4.5506 | 4.6203 |
| (0.125, −0.375, 0) | 1.7174 | 2.4210 | 2.4675 | 4.4795 | 4.5209 | 4.6310 |
| (0.25, 0, 0.25) | 1.7122 | 2.4121 | 2.4870 | 4.5247 | 4.5460 | 4.6224 |
| (0.125, −0.375, −0.25) | 1.7261 | 2.4211 | 2.4676 | 4.4806 | 4.5201 | 4.6327 |
| (0.25, 0.25, −0.25) | 1.7109 | 2.3992 | 2.4856 | 4.5766 | 4.5889 | 4.6028 |
| (0.25, 0.25, 0) | 1.7192 | 2.3999 | 2.4847 | 4.5759 | 4.5867 | 4.6000 |
| (0.125, −0.25, 0.5) | 1.7129 | 2.4186 | 2.4825 | 4.4831 | 4.5127 | 4.6508 |
| (0.375, −0.25, −0.25) | 1.7521 | 2.4024 | 2.4637 | 4.4833 | 4.5094 | 4.5976 |
| (0.25, 0.25, 0.5) | 1.7238 | 2.4019 | 2.4837 | 4.5735 | 4.5881 | 4.6002 |
| (0.375, −0.25, 0) | 1.7383 | 2.4027 | 2.4634 | 4.4840 | 4.5089 | 4.5990 |
| (0.25, 0.25, 0.25) | 1.7273 | 2.4026 | 2.4828 | 4.5728 | 4.5859 | 4.5979 |
| (0.25, −0.125, −0.25) | 1.7164 | 2.4130 | 2.4826 | 4.4923 | 4.5047 | 4.6557 |
| (0.25, −0.125, 0.5) | 1.7202 | 2.4131 | 2.4824 | 4.4876 | 4.5065 | 4.6548 |
| (0.375, −0.25, 0.5) | 1.7501 | 2.4034 | 2.4628 | 4.4851 | 4.5069 | 4.5994 |
| (0.125, −0.25, 0.25) | 1.7098 | 2.4190 | 2.4820 | 4.4853 | 4.5098 | 4.6502 |
| (0.125, −0.25, −0.25) | 1.7088 | 2.4199 | 2.4813 | 4.4883 | 4.5136 | 4.6500 |
| (0.25, −0.125, 0) | 1.7077 | 2.4142 | 2.4813 | 4.4915 | 4.5062 | 4.6550 |
| (0.25, −0.125, 0.25) | 1.7161 | 2.4143 | 2.4811 | 4.4876 | 4.5070 | 4.6562 |
| (0.375, −0.25, 0.25) | 1.7336 | 2.4036 | 2.4625 | 4.4862 | 4.5060 | 4.6008 |
| (0.125, −0.25, 0) | 1.6993 | 2.4203 | 2.4808 | 4.4908 | 4.5107 | 4.6490 |
| (0.375, 0.125, 0) | 1.7324 | 2.3955 | 2.4804 | 4.5416 | 4.5564 | 4.6192 |
| (0.375, 0.125, −0.25) | 1.7219 | 2.3958 | 2.4803 | 4.5406 | 4.5603 | 4.6162 |
| (0.375, 0, −0.25) | 1.7320 | 2.4009 | 2.4790 | 4.5076 | 4.5379 | 4.6400 |
| (0.375, 0, 0) | 1.7303 | 2.4009 | 2.4789 | 4.5052 | 4.5406 | 4.6448 |
| (0.375, 0.5, −0.25) | 1.7512 | 2.4085 | 2.4400 | 4.4883 | 4.5465 | 4.5804 |
| (0.375, 0.125, 0.25) | 1.7439 | 2.3975 | 2.4787 | 4.5442 | 4.5526 | 4.6179 |
| (0.375, 0.125, 0.5) | 1.7412 | 2.3979 | 2.4786 | 4.5421 | 4.5576 | 4.6152 |
| (0.375, 0.5, 0.5) | 1.7586 | 2.4083 | 2.4401 | 4.4890 | 4.5565 | 4.5788 |
| (0.375, −0.375, −0.25) | 1.7558 | 2.4058 | 2.4481 | 4.4890 | 4.5201 | 4.5698 |
| (0.375, −0.375, 0) | 1.7397 | 2.4063 | 2.4477 | 4.4893 | 4.5249 | 4.5705 |
| (0.375, 0, 0.5) | 1.7384 | 2.4025 | 2.4776 | 4.5104 | 4.5338 | 4.6380 |
| (0.375, 0, 0.25) | 1.7381 | 2.4024 | 2.4775 | 4.5074 | 4.5369 | 4.6435 |
| (0.375, −0.125, 0.25) | 1.7331 | 2.4040 | 2.4724 | 4.4897 | 4.5061 | 4.6469 |
| (0.5, 0.375, 0.25) | 1.7605 | 2.3983 | 2.4469 | 4.4913 | 4.5376 | 4.5873 |
| (0.125, 0.375, −0.25) | 1.7146 | 2.4133 | 2.4758 | 4.5337 | 4.5513 | 4.6164 |
| (0.375, 0.5, 0) | 1.7395 | 2.4085 | 2.4399 | 4.4917 | 4.5471 | 4.5832 |
| (0.375, −0.125, 0.5) | 1.7419 | 2.4040 | 2.4725 | 4.4918 | 4.5046 | 4.6430 |
| (0, 0.375, −0.25) | 1.7183 | 2.4194 | 2.4753 | 4.5006 | 4.5394 | 4.6302 |
| (0.125, 0.375, 0) | 1.7163 | 2.4138 | 2.4752 | 4.5337 | 4.5600 | 4.6152 |
| (0, 0.375, 0.5) | 1.7202 | 2.4199 | 2.4748 | 4.4997 | 4.5418 | 4.6326 |
| (0.125, 0.375, 0.5) | 1.7222 | 2.4145 | 2.4748 | 4.5320 | 4.5536 | 4.6208 |
| (0.375, 0.5, 0.25) | 1.7513 | 2.4083 | 2.4401 | 4.4924 | 4.5566 | 4.5827 |
| (0.5, 0.375, 0.5) | 1.7619 | 2.3992 | 2.4461 | 4.4925 | 4.5474 | 4.5864 |
| (0, 0.5, 0.5) | 1.7292 | 2.4238 | 2.4656 | 4.4926 | 4.5383 | 4.6352 |
| (0, 0.375, 0) | 1.7134 | 2.4201 | 2.4745 | 4.5025 | 4.5447 | 4.6281 |
| (0.375, −0.125, 0) | 1.7338 | 2.4029 | 2.4735 | 4.4927 | 4.5066 | 4.6472 |
| (0.125, 0.375, 0.25) | 1.7223 | 2.4151 | 2.4742 | 4.5324 | 4.5617 | 4.6192 |
| (0.5, 0, 0) | 1.7419 | 2.3969 | 2.4742 | 4.4978 | 4.5408 | 4.6487 |
| (0, 0.375, 0.25) | 1.7173 | 2.4207 | 2.4741 | 4.5015 | 4.5471 | 4.6304 |
| (0, 0.5, 0.25) | 1.7260 | 2.4236 | 2.4655 | 4.4931 | 4.5392 | 4.6335 |
| (0.375, −0.125, −0.25) | 1.7431 | 2.4027 | 2.4736 | 4.4957 | 4.5043 | 4.6435 |
| (0, 0.5, 0) | 1.7235 | 2.4235 | 2.4655 | 4.4937 | 4.5399 | 4.6322 |
| (0.5, 0, 0.25) | 1.7456 | 2.3981 | 2.4731 | 4.4999 | 4.5370 | 4.6446 |
| (0.5, 0.375, 0) | 1.7463 | 2.3985 | 2.4466 | 4.4941 | 4.5386 | 4.5895 |
| (0.375, 0.25, 0) | 1.7384 | 2.3928 | 2.4730 | 4.5561 | 4.5683 | 4.5838 |
| (0.375, 0.25, −0.25) | 1.7317 | 2.3934 | 2.4726 | 4.5619 | 4.5723 | 4.5831 |
| (0.375, −0.375, 0.5) | 1.7574 | 2.4063 | 2.4477 | 4.4946 | 4.5233 | 4.5686 |
| (0.375, −0.375, 0.25) | 1.7442 | 2.4068 | 2.4472 | 4.4947 | 4.5286 | 4.5692 |
| (0.5, 0.125, 0) | 1.7434 | 2.3951 | 2.4724 | 4.5129 | 4.5294 | 4.6224 |
| (0.5, 0, 0.5) | 1.7475 | 2.3994 | 2.4720 | 4.5026 | 4.5325 | 4.6406 |
| (0.5, 0.375, −0.25) | 1.7490 | 2.3995 | 2.4458 | 4.4954 | 4.5483 | 4.5892 |
| (0.375, 0.25, 0.25) | 1.7502 | 2.3946 | 2.4716 | 4.5527 | 4.5661 | 4.5831 |
| (0.5, 0.125, 0.25) | 1.7536 | 2.3961 | 2.4715 | 4.5153 | 4.5268 | 4.6187 |
| (0.375, 0.25, 0.5) | 1.7479 | 2.3952 | 2.4712 | 4.5584 | 4.5699 | 4.5824 |
| (0.5, 0.125, −0.25) | 1.7356 | 2.3965 | 2.4711 | 4.5101 | 4.5306 | 4.6215 |
| (0.5, 0.125, 0.5) | 1.7504 | 2.3975 | 2.4702 | 4.5117 | 4.5289 | 4.6181 |
| (0.125, 0.5, 0) | 1.7240 | 2.4212 | 2.4621 | 4.4984 | 4.5393 | 4.6136 |
| (0.125, 0.5, 0.25) | 1.7311 | 2.4214 | 2.4620 | 4.4986 | 4.5402 | 4.6173 |
| (0.25, 0.375, −0.25) | 1.7259 | 2.4051 | 2.4682 | 4.5468 | 4.5710 | 4.5807 |
| (0.25, 0.375, 0) | 1.7276 | 2.4051 | 2.4680 | 4.5516 | 4.5743 | 4.5786 |
| (0.125, 0.5, −0.25) | 1.7288 | 2.4214 | 2.4620 | 4.4997 | 4.5338 | 4.6122 |
| (0.125, 0.5, 0.5) | 1.7346 | 2.4215 | 2.4619 | 4.4998 | 4.5347 | 4.6162 |
| (0.25, 0.375, 0.5) | 1.7377 | 2.4065 | 2.4670 | 4.5469 | 4.5682 | 4.5880 |
| (0.25, 0.375, 0.25) | 1.7377 | 2.4065 | 2.4669 | 4.5521 | 4.5701 | 4.5864 |
| (0.5, 0.25, 0) | 1.7462 | 2.3937 | 2.4636 | 4.5191 | 4.5432 | 4.5701 |
| (0.5, 0.25, 0.25) | 1.7594 | 2.3941 | 2.4631 | 4.5174 | 4.5401 | 4.5713 |
| (0.5, 0.25, −0.25) | 1.7390 | 2.3950 | 2.4622 | 4.5252 | 4.5414 | 4.5715 |
| (0.5, 0.25, 0.5) | 1.7569 | 2.3955 | 2.4619 | 4.5231 | 4.5391 | 4.5724 |
| (0.25, 0.5, −0.25) | 1.7395 | 2.4154 | 2.4521 | 4.5053 | 4.5476 | 4.5671 |
| (0.25, 0.5, 0) | 1.7293 | 2.4151 | 2.4522 | 4.5065 | 4.5549 | 4.5685 |
| (0.25, 0.5, 0.5) | 1.7470 | 2.4156 | 2.4519 | 4.5098 | 4.5491 | 4.5695 |
| (0.25, 0.5, 0.25) | 1.7411 | 2.4154 | 2.4520 | 4.5107 | 4.5569 | 4.5712 |
| (0.375, 0.375, 0.5) | 1.7546 | 2.3997 | 2.4545 | 4.5113 | 4.5721 | 4.5929 |
| (0.375, 0.375, 0) | 1.7408 | 2.3983 | 2.4556 | 4.5143 | 4.5659 | 4.5918 |
| (0.375, 0.375, −0.25) | 1.7423 | 2.3990 | 2.4551 | 4.5136 | 4.5694 | 4.5944 |
| (0.375, 0.375, 0.25) | 1.7535 | 2.3991 | 2.4550 | 4.5123 | 4.5677 | 4.5904 |

BoltzTraP2 returned 2.5006 eV for the valence band's top and 4.4666 eV for the conduction band's bottom. Their difference is a gap of 1.966 eV, against 1.371 eV in the run that relaxed the cell, which had rVV10 and other settings, and no Hubbard term. The gap is left as it is, with no hybrid's correction.

A series can swing between its points, so 40 further k-points beside the edges were calculated and kept out of the fit:

| k | V1 calculated | V1 fitted | C1 calculated | C1 fitted |
| --- | --- | --- | --- | --- |
| (0.009, −0.004, 0.261) | 2.4989 | 2.4988 | 4.5549 | 4.5545 |
| (0.006, 0.02, 0.222) | 2.4983 | 2.4982 | 4.5544 | 4.5549 |
| (−0.024, 0.012, 0.321) | 2.4995 | 2.4995 | 4.5510 | 4.5520 |
| (−0.044, 0.051, 0.193) | 2.4970 | 2.4971 | 4.5427 | 4.5446 |
| (0.009, −0.004, −0.489) | 2.5005 | 2.5006 | 4.5532 | 4.5532 |
| (0.006, 0.02, 0.472) | 2.5005 | 2.5005 | 4.5536 | 4.5538 |
| (−0.024, 0.012, −0.429) | 2.5002 | 2.5002 | 4.5528 | 4.5525 |
| (−0.044, 0.051, 0.443) | 2.4993 | 2.4993 | 4.5446 | 4.5452 |
| (0.009, 0.121, −0.489) | 2.4989 | 2.4989 | 4.5533 | 4.5528 |
| (0.006, 0.145, 0.472) | 2.4976 | 2.4976 | 4.5486 | 4.5483 |
| (−0.024, 0.137, −0.429) | 2.4974 | 2.4974 | 4.5397 | 4.5405 |
| (−0.044, 0.176, 0.443) | 2.4938 | 2.4937 | 4.5236 | 4.5238 |
| (0.134, 0.121, −0.489) | 2.4981 | 2.4981 | 4.5707 | 4.5713 |
| (0.131, 0.145, 0.472) | 2.4971 | 2.4971 | 4.5747 | 4.5731 |
| (0.101, 0.137, −0.429) | 2.4991 | 2.4991 | 4.5732 | 4.5700 |
| (0.081, 0.176, 0.443) | 2.4963 | 2.4963 | 4.5640 | 4.5628 |
| (0.134, 0.121, −0.239) | 2.4990 | 2.4990 | 4.5706 | 4.5716 |
| (0.131, 0.145, −0.278) | 2.4987 | 2.4987 | 4.5756 | 4.5737 |
| (0.101, 0.137, −0.179) | 2.4988 | 2.4988 | 4.5764 | 4.5721 |
| (0.081, 0.176, −0.307) | 2.4980 | 2.4979 | 4.5685 | 4.5656 |
| (0.259, −0.254, 0.261) | 2.4701 | 2.4701 | 4.4687 | 4.4686 |
| (0.256, −0.23, 0.222) | 2.4725 | 2.4725 | 4.4709 | 4.4707 |
| (0.226, −0.238, 0.321) | 2.4747 | 2.4748 | 4.4693 | 4.4694 |
| (0.206, −0.199, 0.193) | 2.4795 | 2.4795 | 4.4788 | 4.4786 |
| (0.259, −0.254, −0.489) | 2.4708 | 2.4708 | 4.4678 | 4.4677 |
| (0.256, −0.23, 0.472) | 2.4733 | 2.4733 | 4.4686 | 4.4690 |
| (0.226, −0.238, −0.429) | 2.4753 | 2.4753 | 4.4694 | 4.4698 |
| (0.206, −0.199, 0.443) | 2.4806 | 2.4806 | 4.4747 | 4.4754 |
| (0.259, −0.254, −0.239) | 2.4707 | 2.4707 | 4.4700 | 4.4699 |
| (0.256, −0.23, −0.278) | 2.4734 | 2.4734 | 4.4715 | 4.4719 |
| (0.226, −0.238, −0.179) | 2.4747 | 2.4747 | 4.4736 | 4.4737 |
| (0.206, −0.199, −0.307) | 2.4805 | 2.4805 | 4.4788 | 4.4799 |
| (−0.491, 0.496, 0.261) | 2.4344 | 2.4344 | 4.4694 | 4.4695 |
| (−0.494, −0.48, 0.222) | 2.4346 | 2.4346 | 4.4709 | 4.4707 |
| (0.476, −0.488, 0.321) | 2.4347 | 2.4347 | 4.4705 | 4.4707 |
| (0.456, −0.449, 0.193) | 2.4364 | 2.4366 | 4.4785 | 4.4794 |
| (−0.491, 0.496, −0.489) | 2.4347 | 2.4347 | 4.4681 | 4.4681 |
| (−0.494, −0.48, 0.472) | 2.4351 | 2.4351 | 4.4687 | 4.4686 |
| (0.476, −0.488, −0.429) | 2.4350 | 2.4350 | 4.4690 | 4.4693 |
| (0.456, −0.449, 0.443) | 2.4370 | 2.4371 | 4.4759 | 4.4772 |

Over all the bands, weighted by how near each level is to its edge, the root mean square miss is 0.8 meV. The series overshoots the calculated edges by 1 meV at most.

### Valleys and band edges

A valley is a minimum of a band's distance from the gap. Minima with a barrier of under 15 meV between them count as one valley, which is placed at a point of symmetry if it holds one, and its depth is that of its lowest point. These lie within 0.3 eV of their edge. Copies are those that symmetry makes, less any that are joined in that way, and more copies or bands hold more carriers at the same energy. Each band here holds one electron to a cell, since the two spins are counted apart.

| Carriers | k | Depth (eV) | Copies | Bands |
| --- | --- | --- | --- | --- |
| holes | (0, 0, 0.5) | 0.000 | 1 | 1 |
| holes | (0, 0, 0) | 0.075 | 1 | 1 |
| electrons | (0.233, −0.283, 0.417) | 0.000 | 2 | 1 |
| electrons | (0.5, 0.5, 0.5) | 0.001 | 1 | 1 |
| electrons | (0.267, −0.217, 0.208) | 0.026 | 2 | 1 |
| electrons | (0.283, −0.483, −0.292) | 0.098 | 2 | 1 |
| electrons | (0.283, 0.267, −0.083) | 0.162 | 2 | 1 |
| electrons | (0.5, 0.5, 0.5) | 0.189 | 1 | 1 |
| electrons | (0, 0, 0.5) | 0.216 | 1 | 1 |
| electrons | (0.5, 0.5, 0) | 0.221 | 1 | 1 |
| electrons | (−0.133, 0.133, 0.292) | 0.257 | 2 | 1 |

The highest valence band is 0.07 eV wide among the calculated points, and the lowest conduction band 0.11 eV.

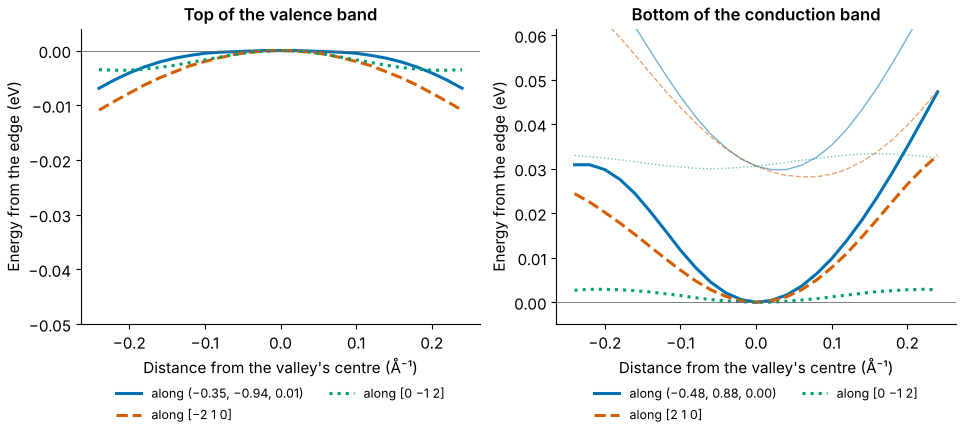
The interpolated bands of NaCr3Cl8O (S34) near each edge, in r²SCAN+U, along the three principal axes of that side's conductivity. Thick lines are the band at the edge, and thin ones any of the next three that come into view. The two panels have their own scales.

The band at the holes' edge, in eV from that edge, through k = (0, 0, 0.5):

| Distance (Å⁻¹) | Along (−0.35, −0.94, 0.01) | Along [−2 1 0] | Along [0 −1 2] |
| --- | --- | --- | --- |
| −0.24 | −0.0069 | −0.0109 | −0.0035 |
| −0.22 | −0.0054 | −0.0093 | −0.0036 |
| −0.20 | −0.0041 | −0.0078 | −0.0036 |
| −0.18 | −0.0030 | −0.0063 | −0.0034 |
| −0.16 | −0.0021 | −0.0050 | −0.0031 |
| −0.14 | −0.0014 | −0.0039 | −0.0027 |
| −0.12 | −0.0009 | −0.0028 | −0.0022 |
| −0.10 | −0.0005 | −0.0020 | −0.0017 |
| −0.08 | −0.0003 | −0.0013 | −0.0012 |
| −0.06 | −0.0002 | −0.0007 | −0.0007 |
| −0.04 | −0.0001 | −0.0003 | −0.0003 |
| −0.02 | 0.0000 | −0.0001 | −0.0001 |
| 0.00 | 0.0000 | 0.0000 | 0.0000 |
| 0.02 | 0.0000 | −0.0001 | −0.0001 |
| 0.04 | −0.0001 | −0.0003 | −0.0003 |
| 0.06 | −0.0002 | −0.0007 | −0.0007 |
| 0.08 | −0.0003 | −0.0013 | −0.0012 |
| 0.10 | −0.0005 | −0.0020 | −0.0017 |
| 0.12 | −0.0009 | −0.0028 | −0.0022 |
| 0.14 | −0.0014 | −0.0039 | −0.0027 |
| 0.16 | −0.0021 | −0.0050 | −0.0031 |
| 0.18 | −0.0030 | −0.0063 | −0.0034 |
| 0.20 | −0.0041 | −0.0078 | −0.0036 |
| 0.22 | −0.0054 | −0.0093 | −0.0036 |
| 0.24 | −0.0069 | −0.0109 | −0.0035 |

Its rise is its mean move away from the gap at ±0.04 Å⁻¹, and a parabola has m/mₑ = 3.81 eV Å² × k² over that rise. These masses are the fitted series' at this one point, and the next section's average over all the warm carriers. A rise that is smaller than the fit's miss of 0.8 meV gives only a rough one.

| Along | Rise (meV) | Mass (mₑ) |
| --- | --- | --- |
| (−0.35, −0.94, 0.01) | 0.10 | flat |
| [−2 1 0] | 0.30 | 20 |
| [0 −1 2] | 0.30 | 20 |

The band at the electrons' edge, in eV from that edge, through k = (0.233, −0.283, 0.417):

| Distance (Å⁻¹) | Along (−0.48, 0.88, 0.00) | Along [2 1 0] | Along [0 −1 2] |
| --- | --- | --- | --- |
| −0.24 | 0.0309 | 0.0244 | 0.0027 |
| −0.22 | 0.0309 | 0.0225 | 0.0029 |
| −0.20 | 0.0298 | 0.0202 | 0.0029 |
| −0.18 | 0.0276 | 0.0178 | 0.0028 |
| −0.16 | 0.0244 | 0.0152 | 0.0026 |
| −0.14 | 0.0204 | 0.0125 | 0.0023 |
| −0.12 | 0.0161 | 0.0098 | 0.0019 |
| −0.10 | 0.0117 | 0.0072 | 0.0015 |
| −0.08 | 0.0078 | 0.0048 | 0.0010 |
| −0.06 | 0.0045 | 0.0028 | 0.0006 |
| −0.04 | 0.0021 | 0.0013 | 0.0003 |
| −0.02 | 0.0006 | 0.0003 | 0.0001 |
| 0.00 | 0.0000 | 0.0000 | 0.0000 |
| 0.02 | 0.0004 | 0.0003 | 0.0000 |
| 0.04 | 0.0016 | 0.0012 | 0.0002 |
| 0.06 | 0.0036 | 0.0028 | 0.0005 |
| 0.08 | 0.0064 | 0.0050 | 0.0008 |
| 0.10 | 0.0098 | 0.0078 | 0.0012 |
| 0.12 | 0.0139 | 0.0110 | 0.0016 |
| 0.14 | 0.0185 | 0.0147 | 0.0020 |
| 0.16 | 0.0236 | 0.0186 | 0.0024 |
| 0.18 | 0.0291 | 0.0226 | 0.0026 |
| 0.20 | 0.0350 | 0.0265 | 0.0028 |
| 0.22 | 0.0411 | 0.0300 | 0.0029 |
| 0.24 | 0.0473 | 0.0330 | 0.0028 |

Its rises and masses are found in the same way. A rise that is smaller than the fit's miss gives only a rough mass.

| Along | Rise (meV) | Mass (mₑ) |
| --- | --- | --- |
| (−0.48, 0.88, 0.00) | 1.85 | 3.3 |
| [2 1 0] | 1.25 | 4.9 |
| [0 −1 2] | 0.25 | 24 |

### Effective masses

The mass that counts for conduction averages over every valley and band that the carriers occupy. With one time τ between collisions, σ = ne²τ/m, so the calculated σ/τ and n give the tensor 1/m without any knowledge of τ.

For holes at 300 K, BoltzTraP2 returned these densities and conductivities, with σ/τ in 10¹⁶ S/(m s):

| Fermi level into the band (eV) | Holes per cm³ | xx | xy | xz | yy | yz | zz |
| --- | --- | --- | --- | --- | --- | --- | --- |
| −0.290 | 1.10×10¹⁶ | 0.0005 | 0.0001 | 0.0000 | 0.0008 | 0.0000 | 0.0000 |
| −0.270 | 2.39×10¹⁶ | 0.0012 | 0.0002 | 0.0000 | 0.0017 | 0.0000 | 0.0001 |
| −0.250 | 5.17×10¹⁶ | 0.0026 | 0.0005 | 0.0000 | 0.0037 | 0.0000 | 0.0001 |
| −0.230 | 1.12×10¹⁷ | 0.0055 | 0.0011 | −0.0001 | 0.0081 | 0.0000 | 0.0003 |
| −0.210 | 2.43×10¹⁷ | 0.0120 | 0.0024 | −0.0002 | 0.0175 | 0.0000 | 0.0007 |
| −0.190 | 5.27×10¹⁷ | 0.0261 | 0.0053 | −0.0005 | 0.0379 | 0.0000 | 0.0014 |
| −0.170 | 1.14×10¹⁸ | 0.0564 | 0.0114 | −0.0011 | 0.0822 | −0.0001 | 0.0031 |
| −0.150 | 2.47×10¹⁸ | 0.1222 | 0.0247 | −0.0023 | 0.1779 | −0.0002 | 0.0067 |
| −0.130 | 5.35×10¹⁸ | 0.2640 | 0.0534 | −0.0050 | 0.3846 | −0.0004 | 0.0144 |
| −0.110 | 1.16×10¹⁹ | 0.5687 | 0.1154 | −0.0108 | 0.8286 | −0.0008 | 0.0309 |
| −0.090 | 2.48×10¹⁹ | 1.2160 | 0.2490 | −0.0228 | 1.7730 | −0.0016 | 0.0657 |
| −0.070 | 5.29×10¹⁹ | 2.5602 | 0.5337 | −0.0473 | 3.7384 | −0.0032 | 0.1360 |

Between those rows, the 1.0×10¹⁷ holes per cm³ of a net doping of 10¹⁷ have this σ/τ, in the same unit:

```
    0.004946     0.000996    -0.000094
    0.000996     0.007201    -0.000007
   -0.000094    -0.000007     0.000271
```

Dividing by ne²/mₑ = 0.2818, also in that unit, gives 1/m in 1/mₑ:

```
    0.01755     0.00354    -0.00033
    0.00354     0.02556    -0.00002
   -0.00033    -0.00002     0.00096
```

Its principal masses are over 30 along (0.35, 0.94, −0.01), over 30 along [2 −1 0] and over 30 along [0 −1 2]. The conductivity mass of grains side by side is their harmonic mean, 68.1 mₑ, which says only that the band is flat and its carriers are localised. The Fermi level lies 0.233 eV from the edge, inside the gap, where one parabolic band of free electrons would hold 3.06×10¹⁵ per cm³. The density-of-states mass is therefore (1.00×10¹⁷/3.06×10¹⁵)^(2/3) = 10.2 mₑ.

With four different tenths of the k-points left out of the fit, though never the two at the edges, the conductivity mass is 68.15, 68.10, 68.14 and 68.22. Its largest change, 0.14 mₑ, is taken as the error from the sampling.

For electrons at 300 K, BoltzTraP2 returned these densities and conductivities, with σ/τ in 10¹⁶ S/(m s):

| Fermi level into the band (eV) | Electrons per cm³ | xx | xy | xz | yy | yz | zz |
| --- | --- | --- | --- | --- | --- | --- | --- |
| −0.276 | 1.42×10¹⁶ | 0.0043 | −0.0006 | 0.0000 | 0.0052 | 0.0000 | 0.0001 |
| −0.256 | 3.08×10¹⁶ | 0.0093 | −0.0014 | 0.0000 | 0.0112 | 0.0001 | 0.0003 |
| −0.236 | 6.68×10¹⁶ | 0.0203 | −0.0031 | 0.0001 | 0.0242 | 0.0001 | 0.0006 |
| −0.216 | 1.45×10¹⁷ | 0.0439 | −0.0066 | 0.0002 | 0.0525 | 0.0003 | 0.0014 |
| −0.196 | 3.14×10¹⁷ | 0.0952 | −0.0143 | 0.0004 | 0.1138 | 0.0007 | 0.0030 |
| −0.176 | 6.81×10¹⁷ | 0.2062 | −0.0310 | 0.0009 | 0.2465 | 0.0015 | 0.0066 |
| −0.156 | 1.47×10¹⁸ | 0.4467 | −0.0673 | 0.0020 | 0.5340 | 0.0033 | 0.0142 |
| −0.136 | 3.19×10¹⁸ | 0.9666 | −0.1456 | 0.0043 | 1.1557 | 0.0071 | 0.0307 |
| −0.116 | 6.91×10¹⁸ | 2.0880 | −0.3149 | 0.0094 | 2.4968 | 0.0155 | 0.0663 |
| −0.096 | 1.49×10¹⁹ | 4.4919 | −0.6791 | 0.0200 | 5.3735 | 0.0334 | 0.1426 |
| −0.076 | 3.19×10¹⁹ | 9.5809 | −1.4559 | 0.0422 | 11.4714 | 0.0716 | 0.3037 |
| −0.056 | 6.77×10¹⁹ | 20.0764 | −3.0843 | 0.0862 | 24.0815 | 0.1518 | 0.6349 |

Between those rows, the 1.0×10¹⁷ electrons per cm³ of a net doping of 10¹⁷ have this σ/τ, in the same unit:

```
    0.030301    -0.004562     0.000136
   -0.004562     0.036222     0.000224
    0.000136     0.000224     0.000962
```

Dividing by ne²/mₑ = 0.2818, also in that unit, gives 1/m in 1/mₑ:

```
    0.10753    -0.01619     0.00048
   -0.01619     0.12854     0.00079
    0.00048     0.00079     0.00341
```

Its principal masses are 7.3 along (−0.48, 0.88, 0.00), 10 along [2 1 0] and over 30 along [0 −1 2]. The conductivity mass of grains side by side is their harmonic mean, 12.5 mₑ. The Fermi level lies 0.226 eV from the edge, inside the gap, where one parabolic band of free electrons would hold 4.08×10¹⁵ per cm³. The density-of-states mass is therefore (1.00×10¹⁷/4.08×10¹⁵)^(2/3) = 8.43 mₑ.

With four different tenths of the k-points left out of the fit, though never the two at the edges, the conductivity mass is 12.67, 12.57, 12.59 and 12.56. Its largest change, 0.14 mₑ, is taken as the error from the sampling. BoltzTraP2's four fits and sums, for both carriers, took 17 s on 4 CPUs (Intel Xeon @ 2.80GHz).

Hotter carriers reach further from the edge, where a band is no longer a parabola and other valleys begin:

| Carriers | T (K) | Lightest | Middle | Heaviest | Conductivity mass | Density-of-states mass |
| --- | --- | --- | --- | --- | --- | --- |
| holes | 300 | over 30 | over 30 | over 30 | over 30 | 10.2 |
| holes | 600 | over 30 | over 30 | over 30 | over 30 | 7.49 |
| holes | 900 | over 30 | over 30 | over 30 | over 30 | 5.95 |
| electrons | 300 | 7.28 | 10.1 | over 30 | 12.5 | 8.43 |
| electrons | 600 | 12.3 | 19.1 | over 30 | 22.1 | 7.53 |
| electrons | 900 | 18.3 | 27.9 | over 30 | over 30 | 6.84 |

### The undoped crystal

A band holds carriers as N = 2(m kT/2πħ²)^(3/2) levels at its edge would, with m the density-of-states mass above. Heat then excites nᵢ = √(N_c N_v) exp(−E_g/2kT) of each kind. The gap is 1.966 eV, as these bands have it, and is kept at its value for atoms at rest.

| T (K) | N_c (per cm³) | N_v (per cm³) | E_g/2kT | nᵢ (per cm³) | Fermi level above the valence top (eV) |
| --- | --- | --- | --- | --- | --- |
| 300 | 6.15×10²⁰ | 8.20×10²⁰ | 38.02 | 21800 | 0.987 |
| 600 | 1.47×10²¹ | 1.46×10²¹ | 19.01 | 8.09×10¹² | 0.983 |
| 900 | 2.33×10²¹ | 1.89×10²¹ | 12.67 | 6.58×10¹⁵ | 0.975 |

### Limits

A mass's error bar is its largest change when a tenth of the k-points is left out of the fit. That covers the sampling alone, and not the functional or the model. Any open shell's filling is the one in which the run settled, and wasn't compared with others. No Boltzmann mobility is given. Moments that heat has disordered would scatter the carriers and change their bands, which this calculation leaves out. Whether the crystal can be doped is a question for its defects.

## Thermoelectric transport in NaCr3Cl8O (S34)

The bands are VASP's, in r²SCAN, with a Hubbard U where the polymorph has one.

The values are those of state S34, which stands for the polymorph. The bands, and any rates of scattering, are those of the calculation of the carriers.

### From the bands alone

The Seebeck coefficient S is the mean entropy that a carrier takes with it, over its charge. It depends on how the time between collisions changes with energy, and not on its size, so with few carriers, all of one kind, the bands nearly settle it. Rigid bands are filled to each doping. Two simple models show how much it hangs on the scattering: one time for all carriers, and a rate in proportion to the density of states, as sound waves give. σ/τ is the conductivity for each second of that one time. A mean S is tr(σS)/tr σ, in which each direction counts by its conductivity, so off-diagonal terms can put it outside the three entries shown. The second model's rate can turn the sign of S, which is that model's doing and no prediction. Where heat excites about as many carriers as the doping gives, electrons and holes cancel in S, which then hangs on the gap and on the ratio of their times.

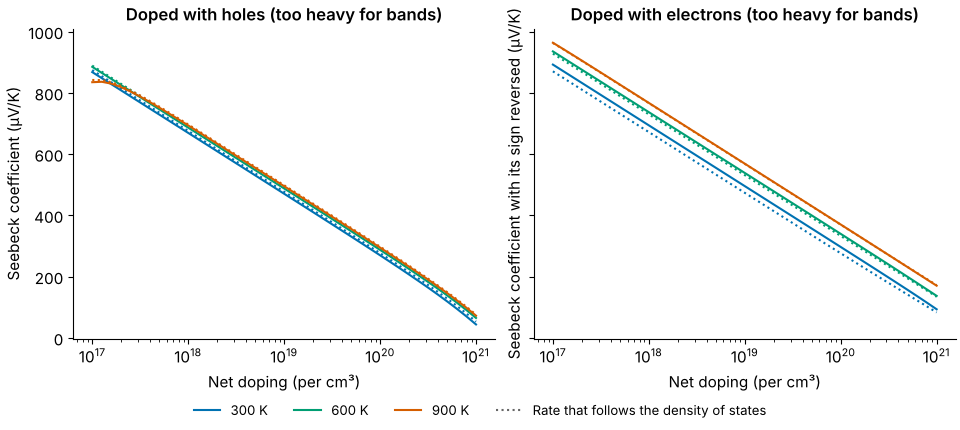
The Seebeck coefficient of NaCr3Cl8O (S34) from its bands alone, for grains side by side. Solid lines give every carrier the same time between collisions, and dotted ones a rate of scattering in proportion to the density of states. Where the carriers are too heavy for bands, the values are only formal.

With holes, which are too heavy for band transport, so that these are formal values, BoltzTraP2's sums give the following, with S in μV/K:

| T (K) | Net doping per cm³ | Fermi level into the band (eV) | S xx | S yy | S zz | Mean S | Mean S in the second model | σ/τ (S/(m s)) |
| --- | --- | --- | --- | --- | --- | --- | --- | --- |
| 300 | 10¹⁷ | −0.233 | +868 | +867 | +827 | +868 | +874 | 4.14×10¹³ |
| 300 | 3×10¹⁷ | −0.205 | +773 | +772 | +733 | +773 | +780 | 1.24×10¹⁴ |
| 300 | 10¹⁸ | −0.173 | +669 | +668 | +629 | +669 | +676 | 4.14×10¹⁴ |
| 300 | 3×10¹⁸ | −0.145 | +575 | +574 | +534 | +575 | +581 | 1.24×10¹⁵ |
| 300 | 10¹⁹ | −0.114 | +471 | +470 | +430 | +471 | +477 | 4.12×10¹⁵ |
| 300 | 3×10¹⁹ | −0.085 | +376 | +374 | +335 | +375 | +382 | 1.23×10¹⁶ |
| 300 | 10²⁰ | −0.053 | +270 | +268 | +231 | +270 | +277 | 3.98×10¹⁶ |
| 300 | 3×10²⁰ | −0.021 | +171 | +166 | +134 | +169 | +178 | 1.10×10¹⁷ |
| 300 | 10²¹ | +0.024 | +53 | +34 | +36 | +44 | +53 | 2.51×10¹⁷ |
| 600 | 10¹⁷ | −0.496 | +890 | +880 | +875 | +885 | +889 | 2.12×10¹³ |
| 600 | 3×10¹⁷ | −0.439 | +795 | +785 | +780 | +790 | +794 | 6.37×10¹³ |
| 600 | 10¹⁸ | −0.377 | +692 | +682 | +677 | +687 | +691 | 2.12×10¹⁴ |
| 600 | 3×10¹⁸ | −0.320 | +597 | +587 | +582 | +592 | +596 | 6.36×10¹⁴ |
| 600 | 10¹⁹ | −0.257 | +493 | +483 | +478 | +488 | +492 | 2.11×10¹⁵ |
| 600 | 3×10¹⁹ | −0.200 | +398 | +388 | +383 | +393 | +397 | 6.30×10¹⁵ |
| 600 | 10²⁰ | −0.136 | +293 | +282 | +279 | +287 | +291 | 2.04×10¹⁶ |
| 600 | 3×10²⁰ | −0.075 | +194 | +182 | +182 | +188 | +192 | 5.67×10¹⁶ |
| 600 | 10²¹ | +0.003 | +74 | +56 | +69 | +65 | +69 | 1.38×10¹⁷ |
| 900 | 10¹⁷ | −0.763 | +831 | +826 | +834 | +835 | +842 | 1.42×10¹³ |
| 900 | 3×10¹⁷ | −0.679 | +796 | +786 | +791 | +792 | +795 | 4.16×10¹³ |
| 900 | 10¹⁸ | −0.585 | +699 | +689 | +696 | +694 | +697 | 1.38×10¹⁴ |
| 900 | 3×10¹⁸ | −0.500 | +604 | +594 | +601 | +599 | +602 | 4.15×10¹⁴ |
| 900 | 10¹⁹ | −0.406 | +500 | +490 | +498 | +495 | +498 | 1.38×10¹⁵ |
| 900 | 3×10¹⁹ | −0.321 | +405 | +395 | +403 | +400 | +403 | 4.11×10¹⁵ |
| 900 | 10²⁰ | −0.225 | +300 | +290 | +298 | +295 | +298 | 1.34×10¹⁶ |
| 900 | 3×10²⁰ | −0.135 | +201 | +190 | +200 | +195 | +199 | 3.73×10¹⁶ |
| 900 | 10²¹ | −0.021 | +80 | +66 | +86 | +73 | +76 | 9.35×10¹⁶ |

With four different tenths of the k-points left out of the fit, the mean S at 300 K and 10¹⁹ holes per cm³ is +470.6, +470.6, +470.6 and +470.8.

With electrons, which are too heavy for band transport, so that these are formal values, BoltzTraP2's sums give the following, with S in μV/K:

| T (K) | Net doping per cm³ | Fermi level into the band (eV) | S xx | S yy | S zz | Mean S | Mean S in the second model | σ/τ (S/(m s)) |
| --- | --- | --- | --- | --- | --- | --- | --- | --- |
| 300 | 10¹⁷ | −0.226 | −888 | −894 | −892 | −892 | −870 | 2.25×10¹⁴ |
| 300 | 3×10¹⁷ | −0.197 | −794 | −799 | −798 | −798 | −776 | 6.75×10¹⁴ |
| 300 | 10¹⁸ | −0.166 | −690 | −696 | −695 | −694 | −672 | 2.25×10¹⁵ |
| 300 | 3×10¹⁸ | −0.138 | −595 | −601 | −600 | −599 | −577 | 6.74×10¹⁵ |
| 300 | 10¹⁹ | −0.106 | −491 | −497 | −496 | −496 | −474 | 2.24×10¹⁶ |
| 300 | 3×10¹⁹ | −0.078 | −397 | −402 | −402 | −401 | −379 | 6.69×10¹⁶ |
| 300 | 10²⁰ | −0.045 | −293 | −298 | −299 | −297 | −276 | 2.18×10¹⁷ |
| 300 | 3×10²⁰ | −0.014 | −197 | −202 | −208 | −201 | −184 | 6.17×10¹⁷ |
| 300 | 10²¹ | +0.029 | −89 | −93 | −114 | −93 | −83 | 1.66×10¹⁸ |
| 600 | 10¹⁷ | −0.496 | −934 | −934 | −982 | −935 | −928 | 1.27×10¹⁴ |
| 600 | 3×10¹⁷ | −0.439 | −840 | −839 | −887 | −841 | −834 | 3.82×10¹⁴ |
| 600 | 10¹⁸ | −0.377 | −736 | −735 | −784 | −737 | −730 | 1.27×10¹⁵ |
| 600 | 3×10¹⁸ | −0.320 | −641 | −641 | −689 | −642 | −635 | 3.82×10¹⁵ |
| 600 | 10¹⁹ | −0.258 | −537 | −537 | −585 | −539 | −531 | 1.27×10¹⁶ |
| 600 | 3×10¹⁹ | −0.201 | −443 | −442 | −491 | −444 | −437 | 3.80×10¹⁶ |
| 600 | 10²⁰ | −0.137 | −339 | −338 | −388 | −340 | −333 | 1.25×10¹⁷ |
| 600 | 3×10²⁰ | −0.078 | −243 | −242 | −296 | −244 | −238 | 3.58×10¹⁷ |
| 600 | 10²¹ | −0.004 | −138 | −134 | −201 | −137 | −134 | 1.02×10¹⁸ |
| 900 | 10¹⁷ | −0.780 | −968 | −959 | −1025 | −964 | −963 | 8.73×10¹³ |
| 900 | 3×10¹⁷ | −0.695 | −875 | −867 | −932 | −871 | −870 | 2.61×10¹⁴ |
| 900 | 10¹⁸ | −0.601 | −771 | −763 | −828 | −767 | −766 | 8.68×10¹⁴ |
| 900 | 3×10¹⁸ | −0.516 | −677 | −668 | −734 | −673 | −672 | 2.60×10¹⁵ |
| 900 | 10¹⁹ | −0.423 | −573 | −565 | −630 | −569 | −568 | 8.67×10¹⁵ |
| 900 | 3×10¹⁹ | −0.337 | −478 | −470 | −536 | −474 | −473 | 2.59×10¹⁶ |
| 900 | 10²⁰ | −0.243 | −374 | −366 | −432 | −370 | −370 | 8.54×10¹⁶ |
| 900 | 3×10²⁰ | −0.155 | −280 | −271 | −338 | −275 | −275 | 2.48×10¹⁷ |
| 900 | 10²¹ | −0.051 | −177 | −165 | −238 | −170 | −172 | 7.32×10¹⁷ |

With four different tenths of the k-points left out of the fit, the mean S at 300 K and 10¹⁹ electrons per cm³ is −495.5, −495.3, −495.8 and −495.5.

### Limits

The error bar on a Seebeck coefficient from the bands alone is its largest change when a tenth of the k-points is left out of the fit. That covers the sampling alone, and not the functional or the model. U − J is 2.2 eV on Cr d, as fixed by matching HSE06's moment in this compound. The moments were started parallel, as in the lowest of the calculated orders, and the cell ended with 18.0 μB. That state is kept at every temperature. That parts the two spins' edges by 1119 meV for holes and 1003 meV for electrons. Once heat disorders the moments both spins would count alike, which can double a band's effective density of states and add up to (k/e) ln 2 to the size of its Seebeck coefficient. Any open shell's filling is the one in which the run settled, and wasn't compared with others. No power factor is given. Moments that heat has disordered would scatter the carriers and change their bands, which this calculation leaves out. The holes are so heavy that they may hop, and the Seebeck coefficient of a band then doesn't apply. The electrons are so heavy that they may hop, and the Seebeck coefficient of a band then doesn't apply. The bands are taken as rigid, and as they are at 0 K. Whether the crystal can be doped so far, or survives these temperatures, isn't decided here.
